# Simulated properties of Zn3BP3O12, polymorph S7

The nominal charges in Zn3BP3O12 are Zn +2, B +3, P +5 and O -2. A structure search gave the polymorphs and their orderings their names. “The learned potential” is the interatomic potential of that search. Our DFT code, like VASP, is a plane-wave DFT code. These logs supplement a report on the compound, whose other calculations supply the inputs that aren't derived here.

S7, an ordered state, as relaxed in r²SCAN+rVV10 with no U, in fractional coordinates:
P1; a 6.598, b 8.351, c 9.019, α 110.2, β 104.8, γ 106.1
Zn 0.230 0.609 0.819
Zn 0.689 0.754 0.346
Zn 0.716 0.244 0.693
Zn 0.111 0.587 0.305
Zn 0.826 0.743 0.864
Zn 0.706 0.185 0.150
B 0.335 0.151 0.862
B 0.332 0.192 0.373
P 0.088 0.175 0.070
P 0.351 0.874 0.191
P 0.647 0.502 0.010
P 0.102 0.182 0.581
P 0.436 0.871 0.697
P 0.744 0.490 0.495
O 0.752 0.484 0.875
O 0.168 0.781 0.010
O 0.895 0.997 0.030
O 0.316 0.184 0.710
O 0.279 0.999 0.324
O 0.554 0.302 0.006
O 0.370 0.727 0.254
O 0.583 0.986 0.202
O 0.833 0.634 0.191
O 0.455 0.563 0.976
O 0.145 0.160 0.911
O 0.027 0.329 0.682
O 0.855 0.417 0.373
O 0.227 0.775 0.533
O 0.912 0.994 0.493
O 0.311 0.225 0.219
O 0.366 0.983 0.843
O 0.579 0.309 0.498
O 0.491 0.728 0.755
O 0.645 0.008 0.698
O 0.922 0.618 0.679
O 0.597 0.586 0.441
O 0.188 0.250 0.460
O 0.001 0.329 0.121
Zn has 4 or 5 O at 1.87–2.24 Å; B has 4 O at 1.43–1.52 Å; P has 4 O at 1.48–1.61 Å.
By those neighbours, the Zn polyhedra share corners and edges with one another and form chains; no two B share an anion; no two P share an anion. All the bonds between cations and anions together form a three-dimensional network.

A calculation below may use another cell or other axes, or relax the structure again.

## Charges and bonding of Zn3BP3O12 in polymorph S7

It is one ordered structure, in space group P1.

Bader's analysis divides space at the surfaces across which the electron density has no gradient, so that each nucleus has a basin. The basins were found in the density of all electrons, rebuilt from the projector-augmented waves, with the weights of Yu and Trinkle in critic2. The smooth valence density was then added up in them, since a grid can't resolve the cusps at the nuclei.

The cell has 38 atoms, and these vectors in Å, which fix the axes x, y and z and all fractional coordinates: a₁ = (6.5981, 0.0164, 0.0006); a₂ = (-2.3383, 8.0165, -0.0094); a₃ = (-1.9618, -4.1042, 7.7952). The density is that of r²SCAN+rVV10 in VASP at 600 eV, on a 3×3×2 mesh of k-points, and is tabulated on a grid of 120×144×160 points.

```
       N       E                     dE             d eps       ncg     rms          rms(c)
DAV:   1    -0.342504763157E+03   -0.34250E+03   -0.86957E+00  5704   0.362E+01    0.360E+00
DAV:   2    -0.342264852433E+03    0.23991E+00   -0.14962E+00  5152   0.337E+01    0.205E+00
DAV:   3    -0.342276118641E+03   -0.11266E-01   -0.25394E-01  6512   0.516E+00    0.149E+00
DAV:   4    -0.342276447588E+03   -0.32895E-03   -0.16552E-02  6256   0.261E+00    0.540E-01
DAV:   5    -0.342276307071E+03    0.14052E-03   -0.43051E-03  5776   0.116E+00    0.578E-02
DAV:   6    -0.342276449533E+03   -0.14246E-03   -0.13560E-03  4624   0.547E-01    0.451E-02
DAV:   7    -0.342276434881E+03    0.14652E-04   -0.27774E-04  4224   0.658E-01    0.120E-02
DAV:   8    -0.342276429021E+03    0.58605E-05   -0.91478E-05  3880   0.164E-01
   1 F= -.34227643E+03 E0= -.34227643E+03  d E =-.317723E-13
```

This is critic2's table, with the atoms in order of atomic number. Volumes are in bohr³, each of 0.14818 Å³. The last column has the valence electrons in each basin, and the columns cp, ncp and mult, which label the sites, aren't used. Nor are Pop and Lap, the sums of the whole density and its Laplacian, which the cusps spoil.

```
* Integrated atomic properties
# Integrable properties 1 to 4
# Id   cp   ncp   Name  Z   mult     Volume            Pop             Lap          electrons
  1    1    1      B    5   --   7.69219051E+00  2.54367835E+00  3.89702793E-03  5.49277820E-01
  2    2    2      B    5   --   7.74905472E+00  2.54529168E+00  5.35928003E-02  5.49844366E-01
  3    3    3      O    8   --   9.00055654E+01  9.46619043E+00  6.47864902E-02  7.45954550E+00
  4    4    4      O    8   --   9.04857652E+01  9.48408917E+00  2.89601536E-01  7.47300817E+00
  5    5    5      O    8   --   9.72384160E+01  9.48617245E+00  8.82194497E-01  7.46300115E+00
  6    6    6      O    8   --   8.32354457E+01  9.58238466E+00  5.47727169E-01  7.58538071E+00
  7    7    7      O    8   --   9.24626368E+01  9.59629088E+00  8.94211767E-01  7.58701846E+00
  8    8    8      O    8   --   7.95357633E+01  9.57054442E+00 -7.40064417E-01  7.55769726E+00
  9    9    9      O    8   --   8.88844869E+01  9.46510743E+00 -1.88003272E+00  7.45066842E+00
  10   10   10     O    8   --   1.00289335E+02  9.49350284E+00  1.85681094E-01  7.46497817E+00
  11   11   11     O    8   --   9.37777660E+01  9.46984757E+00 -1.39758975E+00  7.46165325E+00
  12   12   12     O    8   --   9.83237721E+01  9.49448197E+00  3.40034813E-01  7.49467229E+00
  13   13   13     O    8   --   9.50284356E+01  9.59591441E+00 -1.20950571E-01  7.58179410E+00
  14   14   14     O    8   --   8.95207007E+01  9.46702229E+00 -1.33339209E+00  7.45898594E+00
  15   15   15     O    8   --   9.04397152E+01  9.48338932E+00  7.45859795E+00  7.47261904E+00
  16   16   16     O    8   --   9.98160774E+01  9.48207387E+00 -5.74428566E-01  7.46851711E+00
  17   17   17     O    8   --   1.05807527E+02  9.50560414E+00  1.63630431E+00  7.48050663E+00
  18   18   18     O    8   --   8.64715249E+01  9.63336294E+00 -1.93005833E+00  7.58512776E+00
  19   19   19     O    8   --   8.67615344E+01  9.61345186E+00  1.45613843E+00  7.58646034E+00
  20   20   20     O    8   --   8.26256721E+01  9.53949327E+00 -4.35982720E-02  7.54359665E+00
  21   21   21     O    8   --   9.66731391E+01  9.46940668E+00 -2.01362011E+00  7.45084866E+00
  22   22   22     O    8   --   1.03046825E+02  9.45819394E+00  1.40640093E+00  7.46060531E+00
  23   23   23     O    8   --   8.93992389E+01  9.47938604E+00 -9.20776361E-01  7.45298667E+00
  24   24   24     O    8   --   1.02409051E+02  9.47463921E+00 -4.58395468E-01  7.46930161E+00
  25   25   25     O    8   --   9.90190072E+01  9.56864268E+00  3.41784223E-04  7.57314176E+00
  26   26   26     O    8   --   9.58391245E+01  9.46629825E+00 -3.73911588E-01  7.46356072E+00
  27   27   27     P    15  --   1.95332301E+01  1.12416475E+01  7.33660172E-02  1.22338030E+00
  28   28   28     P    15  --   1.93269017E+01  1.12736653E+01  1.30671088E+00  1.23555461E+00
  29   29   29     P    15  --   1.94412795E+01  1.10460509E+01  1.30882760E+00  1.24549494E+00
  30   30   30     P    15  --   1.94560898E+01  1.10333091E+01 -3.21334366E-01  1.21762873E+00
  31   31   31     P    15  --   1.97594112E+01  1.10889905E+01  1.80787195E+00  1.24495892E+00
  32   32   32     P    15  --   1.99072800E+01  1.11466276E+01  5.79096299E-01  1.25260709E+00
  33   33   33     Zn   30  --   6.76155328E+01  2.80733043E+01  2.23749635E-01  1.05694878E+01
  34   34   34     Zn   30  --   6.86908196E+01  2.81658535E+01 -1.47457742E+00  1.05803615E+01
  35   35   35     Zn   30  --   7.07470250E+01  2.79729211E+01 -1.72239583E+00  1.05793077E+01
  36   36   36     Zn   30  --   6.83910223E+01  2.76000518E+01  5.87616222E-01  1.05594696E+01
  37   37   37     Zn   30  --   7.09359993E+01  2.77717209E+01 -2.62125681E-01  1.05745748E+01
  38   38   38     Zn   30  --   6.65544527E+01  3.03492194E+01 -5.53949769E+00  1.05723755E+01
------------------------------------------------------------------------------------------------
  Sum                            2.78289682E+03  4.70197823E+02 -2.85194091E-12  2.51999999E+02
```

critic2 took 8.3 s, reading the grids included, with 16 threads (AMD EPYC).

The basins hold 252.000 of the cell's 252 valence electrons, and fill 412.38 of its 412.38 Å³. An atom's charge is the valence count that the calculation gives it, less the electrons N in its basin. Its radius is that of a sphere of the basin's volume.

| Site | Atoms | Fractional position | Valence | N | Charge (e) | Volume (Å³) | Radius (Å) |
| --- | --- | --- | --- | --- | --- | --- | --- |
| Zn1 | 1 | 0.588 0.210 0.819 | 12 | 10.569 | +1.431 | 10.02 | 1.34 |
| Zn2 | 1 | 0.656 0.592 0.346 | 12 | 10.580 | +1.420 | 10.18 | 1.34 |
| Zn3 | 1 | 0.977 0.449 0.693 | 12 | 10.579 | +1.421 | 10.48 | 1.36 |
| Zn4 | 1 | 0.194 0.719 0.305 | 12 | 10.559 | +1.441 | 10.13 | 1.34 |
| Zn5 | 1 | 0.038 0.121 0.864 | 12 | 10.575 | +1.425 | 10.51 | 1.36 |
| Zn6 | 1 | 0.444 0.966 0.150 | 12 | 10.572 | +1.428 | 9.86 | 1.33 |
| B1 | 1 | 0.527 0.711 0.862 | 3 | 0.549 | +2.451 | 1.14 | 0.65 |
| B2 | 1 | 0.041 0.180 0.373 | 3 | 0.550 | +2.450 | 1.15 | 0.65 |
| P1 | 1 | 0.981 0.895 0.070 | 5 | 1.223 | +3.777 | 2.89 | 0.88 |
| P2 | 1 | 0.840 0.318 0.191 | 5 | 1.236 | +3.764 | 2.86 | 0.88 |
| P3 | 1 | 0.363 0.509 0.010 | 5 | 1.246 | +3.755 | 2.88 | 0.88 |
| P4 | 1 | 0.480 0.399 0.581 | 5 | 1.218 | +3.782 | 2.88 | 0.88 |
| P5 | 1 | 0.261 0.826 0.697 | 5 | 1.245 | +3.755 | 2.93 | 0.89 |
| P6 | 1 | 0.751 0.005 0.495 | 5 | 1.253 | +3.747 | 2.95 | 0.89 |
| O1 | 1 | 0.123 0.391 0.875 | 6 | 7.460 | -1.460 | 13.34 | 1.47 |
| O2 | 1 | 0.842 0.229 0.010 | 6 | 7.473 | -1.473 | 13.41 | 1.47 |
| O3 | 1 | 0.135 0.033 0.030 | 6 | 7.463 | -1.463 | 14.41 | 1.51 |
| O4 | 1 | 0.394 0.525 0.710 | 6 | 7.585 | -1.585 | 12.33 | 1.43 |
| O5 | 1 | 0.045 0.326 0.324 | 6 | 7.587 | -1.587 | 13.70 | 1.48 |
| O6 | 1 | 0.451 0.704 0.006 | 6 | 7.558 | -1.558 | 11.79 | 1.41 |
| O7 | 1 | 0.883 0.527 0.254 | 6 | 7.451 | -1.451 | 13.17 | 1.47 |
| O8 | 1 | 0.619 0.216 0.202 | 6 | 7.465 | -1.465 | 14.86 | 1.53 |
| O9 | 1 | 0.358 0.556 0.191 | 6 | 7.462 | -1.462 | 13.90 | 1.49 |
| O10 | 1 | 0.521 0.413 0.976 | 6 | 7.495 | -1.495 | 14.57 | 1.52 |
| O11 | 1 | 0.766 0.752 0.911 | 6 | 7.582 | -1.582 | 14.08 | 1.50 |
| O12 | 1 | 0.655 0.354 0.682 | 6 | 7.459 | -1.459 | 13.27 | 1.47 |
| O13 | 1 | 0.518 0.956 0.373 | 6 | 7.473 | -1.473 | 13.40 | 1.47 |
| O14 | 1 | 0.306 0.758 0.533 | 6 | 7.468 | -1.468 | 14.79 | 1.52 |
| O15 | 1 | 0.580 0.498 0.493 | 6 | 7.481 | -1.481 | 15.68 | 1.55 |
| O16 | 1 | 0.908 0.995 0.219 | 6 | 7.585 | -1.585 | 12.81 | 1.45 |
| O17 | 1 | 0.477 0.861 0.843 | 6 | 7.587 | -1.587 | 12.86 | 1.45 |
| O18 | 1 | 0.920 0.189 0.498 | 6 | 7.544 | -1.544 | 12.24 | 1.43 |
| O19 | 1 | 0.264 0.027 0.755 | 6 | 7.451 | -1.451 | 14.33 | 1.51 |
| O20 | 1 | 0.053 0.690 0.698 | 6 | 7.461 | -1.461 | 15.27 | 1.54 |
| O21 | 1 | 0.757 0.061 0.679 | 6 | 7.453 | -1.453 | 13.25 | 1.47 |
| O22 | 1 | 0.844 0.855 0.441 | 6 | 7.469 | -1.469 | 15.18 | 1.54 |
| O23 | 1 | 0.272 0.209 0.460 | 6 | 7.573 | -1.573 | 14.67 | 1.52 |
| O24 | 1 | 0.120 0.792 0.121 | 6 | 7.464 | -1.464 | 14.20 | 1.50 |

For an error bar the charges were found again in r²SCAN with lighter settings: 500 eV, a 2×2×2 mesh, a grid of 96×120×128 points and no rVV10.

```
* Integrated atomic properties
# Integrable properties 1 to 4
# Id   cp   ncp   Name  Z   mult     Volume            Pop             Lap          electrons
  1    1    1      B    5   --   7.82861584E+00  2.54958728E+00  9.08281294E-01  5.58691736E-01
  2    2    2      B    5   --   7.86296395E+00  2.55524495E+00  7.92533003E-02  5.58113923E-01
  3    3    3      O    8   --   8.98711951E+01  9.55730143E+00 -6.81872836E-01  7.45551565E+00
  4    4    4      O    8   --   9.02997252E+01  9.45505307E+00 -4.02272200E-01  7.46844444E+00
  5    5    5      O    8   --   9.71555308E+01  9.61941462E+00 -5.64449898E-02  7.45843173E+00
  6    6    6      O    8   --   8.30276544E+01  9.64012397E+00 -5.94809013E-01  7.57879004E+00
  7    7    7      O    8   --   9.24696712E+01  9.56609002E+00 -6.17515352E-01  7.58171842E+00
  8    8    8      O    8   --   7.95996195E+01  9.53291156E+00 -1.36591822E+00  7.55466832E+00
  9    9    9      O    8   --   8.88390835E+01  9.43422204E+00 -9.04013292E+00  7.44780021E+00
  10   10   10     O    8   --   1.00354360E+02  9.46484061E+00 -1.65166729E+00  7.46078176E+00
  11   11   11     O    8   --   9.35569682E+01  9.43433883E+00 -3.07750343E+00  7.45724594E+00
  12   12   12     O    8   --   9.83999658E+01  9.50869957E+00 -1.07630529E-01  7.49061658E+00
  13   13   13     O    8   --   9.48436179E+01  9.55116530E+00 -6.77899074E-02  7.57456150E+00
  14   14   14     O    8   --   8.93801179E+01  9.44683887E+00 -1.73276259E+00  7.45451288E+00
  15   15   15     O    8   --   9.02942541E+01  9.52339031E+00  1.00121287E+00  7.46780196E+00
  16   16   16     O    8   --   9.96277970E+01  9.46655244E+00 -4.06214101E+00  7.46301995E+00
  17   17   17     O    8   --   1.05502399E+02  9.50765302E+00  1.21656917E+01  7.47468544E+00
  18   18   18     O    8   --   8.64228347E+01  9.61585803E+00 -7.12858486E-01  7.58003269E+00
  19   19   19     O    8   --   8.67262109E+01  9.59482809E+00 -1.04935865E+00  7.58103858E+00
  20   20   20     O    8   --   8.25025201E+01  9.53459051E+00  1.09713680E-01  7.54010229E+00
  21   21   21     O    8   --   9.67127654E+01  9.43194179E+00 -2.67846069E+00  7.44843861E+00
  22   22   22     O    8   --   1.03052119E+02  9.45120986E+00  6.15358109E+00  7.45641603E+00
  23   23   23     O    8   --   8.92682322E+01  9.43972137E+00 -1.41483412E+00  7.44871485E+00
  24   24   24     O    8   --   1.02432482E+02  9.45533255E+00  2.45886563E-01  7.46541890E+00
  25   25   25     O    8   --   9.90388899E+01  9.64146280E+00 -2.37757111E-01  7.56703842E+00
  26   26   26     O    8   --   9.58294014E+01  9.43694215E+00 -3.09160394E-01  7.45984328E+00
  27   27   27     P    15  --   1.97572488E+01  1.11541847E+01  1.96005079E-01  1.23955990E+00
  28   28   28     P    15  --   1.95655606E+01  1.09236108E+01  1.32364592E+00  1.25149004E+00
  29   29   29     P    15  --   1.96703838E+01  1.13947176E+01  2.41097158E+00  1.26132708E+00
  30   30   30     P    15  --   1.96996822E+01  1.11572473E+01  4.91584586E-01  1.23419366E+00
  31   31   31     P    15  --   2.00081296E+01  1.23376477E+01  8.34638224E+00  1.26123025E+00
  32   32   32     P    15  --   2.01460397E+01  1.10153102E+01  9.44404092E-01  1.26867269E+00
  33   33   33     Zn   30  --   6.76224675E+01  2.73419443E+01  2.18962026E-01  1.05679027E+01
  34   34   34     Zn   30  --   6.87184493E+01  3.26635631E+01 -2.40283056E+00  1.05798605E+01
  35   35   35     Zn   30  --   7.08390193E+01  2.99535510E+01 -3.90398704E+00  1.05794197E+01
  36   36   36     Zn   30  --   6.83891853E+01  2.77222762E+01 -1.61224845E-01  1.05588395E+01
  37   37   37     Zn   30  --   7.10255241E+01  2.75079459E+01  1.66284039E+00  1.05734703E+01
  38   38   38     Zn   30  --   6.65561298E+01  2.75443699E+01  7.05158139E-02  1.05715912E+01
------------------------------------------------------------------------------------------------
  Sum                            2.78289682E+03  4.74131684E+02 -9.83990667E-13  2.52000002E+02
```

critic2 took 4.7 s, reading the grids included, with 16 threads (Intel(R) Xeon(R) Processor).

Then they were found with those settings in the hybrid HSE06.

```
       N       E                     dE             d eps       ncg     rms          rms(c)
DAV:   1    -0.311894838609E+03   -0.31189E+03   -0.21860E+00  4036   0.654E+01    0.112E+00
DAV:   2    -0.312008525189E+03   -0.11369E+00   -0.10837E+00  3552   0.622E+00    0.150E+00
DAV:   3    -0.312002720631E+03    0.58046E-02   -0.54498E-02  3892   0.384E+00    0.124E+00
DAV:   4    -0.312000206848E+03    0.25138E-02   -0.23549E-02  3940   0.218E+00    0.931E-01
DAV:   5    -0.311999917542E+03    0.28931E-03   -0.29345E-03  1860   0.721E-01    0.699E-01
DAV:   6    -0.311999715936E+03    0.20161E-03   -0.18532E-03  1524   0.337E-01    0.525E-01
DAV:   7    -0.311999598345E+03    0.11759E-03   -0.82737E-04  1304   0.264E-01    0.393E-01
DAV:   8    -0.311999550379E+03    0.47966E-04   -0.50428E-04  1244   0.298E-01    0.297E-01
DAV:   9    -0.311999558598E+03   -0.82195E-05   -0.62198E-04  1184   0.210E-01    0.222E-01
DAV:  10    -0.311999580355E+03   -0.21757E-04   -0.41997E-04  1184   0.330E-01    0.168E-01
DAV:  11    -0.311999613989E+03   -0.33634E-04   -0.41886E-04  1184   0.171E-01    0.125E-01
DAV:  12    -0.311999645070E+03   -0.31080E-04   -0.31813E-04  1184   0.285E-01    0.947E-02
DAV:  13    -0.311999665983E+03   -0.20913E-04   -0.20642E-04  1184   0.168E-01    0.707E-02
DAV:  14    -0.311999686224E+03   -0.20242E-04   -0.18788E-04  1184   0.185E-01
   1 F= -.31199969E+03 E0= -.31199969E+03  d E =-.266867E-22
```

```
* Integrated atomic properties
# Integrable properties 1 to 4
# Id   cp   ncp   Name  Z   mult     Volume            Pop             Lap          electrons
  1    1    1      B    5   --   8.06706131E+00  2.57006365E+00  9.22353332E-01  5.79077568E-01
  2    2    2      B    5   --   8.10208181E+00  2.57577184E+00  7.29837302E-02  5.78549329E-01
  3    3    3      O    8   --   9.01715320E+01  9.55941113E+00 -5.99424622E-01  7.45760152E+00
  4    4    4      O    8   --   9.05138354E+01  9.45742994E+00 -3.57539047E-01  7.47068424E+00
  5    5    5      O    8   --   9.74893149E+01  9.62122125E+00 -3.15091014E-02  7.46027803E+00
  6    6    6      O    8   --   8.30000739E+01  9.63359736E+00 -4.17137898E-01  7.57222523E+00
  7    7    7      O    8   --   9.25162942E+01  9.55982679E+00 -8.44008697E-01  7.57547973E+00
  8    8    8      O    8   --   7.96600437E+01  9.52840339E+00 -1.37421365E+00  7.55005074E+00
  9    9    9      O    8   --   8.90503583E+01  9.43509424E+00 -9.01519834E+00  7.44863102E+00
  10   10   10     O    8   --   1.00714418E+02  9.46693842E+00 -1.57928063E+00  7.46290495E+00
  11   11   11     O    8   --   9.38510277E+01  9.43518611E+00 -3.06567466E+00  7.45808694E+00
  12   12   12     O    8   --   9.86812403E+01  9.50978959E+00 -1.76194837E-01  7.49172629E+00
  13   13   13     O    8   --   9.48466854E+01  9.54367565E+00 -6.65215872E-02  7.56709654E+00
  14   14   14     O    8   --   8.95877026E+01  9.44755784E+00 -1.80210598E+00  7.45508211E+00
  15   15   15     O    8   --   9.05361947E+01  9.52548666E+00  1.03524399E+00  7.46983409E+00
  16   16   16     O    8   --   9.98732786E+01  9.46792539E+00 -3.91117223E+00  7.46439113E+00
  17   17   17     O    8   --   1.05713230E+02  9.50695117E+00  1.20071995E+01  7.47409154E+00
  18   18   18     O    8   --   8.64575731E+01  9.60912919E+00 -6.67599688E-01  7.57333790E+00
  19   19   19     O    8   --   8.68322078E+01  9.59035042E+00 -1.09694785E+00  7.57651145E+00
  20   20   20     O    8   --   8.25446342E+01  9.53022132E+00  1.48484860E-01  7.53560807E+00
  21   21   21     O    8   --   9.70853173E+01  9.43528923E+00 -2.49765928E+00  7.45169723E+00
  22   22   22     O    8   --   1.03463651E+02  9.45371070E+00  6.33312452E+00  7.45895352E+00
  23   23   23     O    8   --   8.95762496E+01  9.44245761E+00 -1.38345566E+00  7.45127092E+00
  24   24   24     O    8   --   1.02779865E+02  9.45648337E+00  2.43637217E-01  7.46668711E+00
  25   25   25     O    8   --   9.91783292E+01  9.63453289E+00 -2.48377186E-01  7.56018493E+00
  26   26   26     O    8   --   9.61625445E+01  9.43844581E+00 -2.83133343E-01  7.46128220E+00
  27   27   27     P    15  --   1.98259134E+01  1.11668357E+01  1.94580711E-01  1.25209076E+00
  28   28   28     P    15  --   1.96319959E+01  1.09356181E+01  1.28498747E+00  1.26341394E+00
  29   29   29     P    15  --   1.97320875E+01  1.14062992E+01  2.27790605E+00  1.27283669E+00
  30   30   30     P    15  --   1.97691728E+01  1.11696566E+01  4.67986951E-01  1.24649506E+00
  31   31   31     P    15  --   2.00551785E+01  1.23493140E+01  8.00724116E+00  1.27280819E+00
  32   32   32     P    15  --   2.01859019E+01  1.10261883E+01  9.38321251E-01  1.27950274E+00
  33   33   33     Zn   30  --   6.66650101E+01  2.73271283E+01  4.42988959E-01  1.05533724E+01
  34   34   34     Zn   30  --   6.77236015E+01  3.26519557E+01 -2.10944362E+00  1.05683999E+01
  35   35   35     Zn   30  --   6.98306405E+01  2.99366777E+01 -4.15424120E+00  1.05628022E+01
  36   36   36     Zn   30  --   6.74571953E+01  2.77094889E+01 -2.06425884E-01  1.05462033E+01
  37   37   37     Zn   30  --   6.99231514E+01  2.74906922E+01  1.60309222E+00  1.05565035E+01
  38   38   38     Zn   30  --   6.56422222E+01  2.75267832E+01 -9.28669148E-02  1.05542488E+01
------------------------------------------------------------------------------------------------
  Sum                            2.78289682E+03  4.74131589E+02  3.26588756E-12  2.52000002E+02
```

The error bar is the root of the sum of the squares of the two changes in each element's mean. It covers the settings and the choice between these two functionals, and not the choice of how to divide space.

| Element | First run (e) | Lighter settings (e) | HSE06 (e) | ± |
| --- | --- | --- | --- | --- |
| Zn | +1.427 | +1.428 | +1.443 | 0.015 |
| B | +2.450 | +2.442 | +2.421 | 0.022 |
| P | +3.763 | +3.747 | +3.735 | 0.020 |
| O | -1.502 | -1.497 | -1.496 | 0.005 |

Hirshfeld's rule divides space otherwise. It shares the density at each point among the atoms in proportion to their free, neutral densities, and usually gives smaller charges. Here it was applied to the smooth valence density of the first run.

```
* Integrated atomic properties
# Integrable properties 1 to 4
# Id   cp   ncp   Name  Z   mult     Volume            Pop             Lap          electrons
  1    1    1      B    5   --   5.96451467E+01  4.75357278E+00  4.81143652E+00  2.77534936E+00
  2    2    2      B    5   --   6.12845128E+01  4.75236335E+00  4.81665527E+00  2.77275422E+00
  3    3    3      O    8   --   5.54107177E+01  8.27936265E+00 -2.46961408E+00  6.26282559E+00
  4    4    4      O    8   --   5.54491992E+01  8.29623930E+00 -2.48195690E+00  6.27498766E+00
  5    5    5      O    8   --   5.99979793E+01  8.30344705E+00 -2.40559898E+00  6.27003849E+00
  6    6    6      O    8   --   5.05707118E+01  8.20647021E+00 -2.97352985E+00  6.19756334E+00
  7    7    7      O    8   --   5.74553605E+01  8.23366454E+00 -2.81487667E+00  6.21160637E+00
  8    8    8      O    8   --   4.88323923E+01  8.21580191E+00 -2.92228275E+00  6.19164402E+00
  9    9    9      O    8   --   5.51424299E+01  8.28249318E+00 -2.44972544E+00  6.25804776E+00
  10   10   10     O    8   --   6.18153947E+01  8.32525809E+00 -2.34072333E+00  6.28643085E+00
  11   11   11     O    8   --   5.67504032E+01  8.26964943E+00 -2.48920254E+00  6.25143902E+00
  12   12   12     O    8   --   5.96598628E+01  8.29986178E+00 -2.39412784E+00  6.28852399E+00
  13   13   13     O    8   --   5.74645611E+01  8.22030897E+00 -2.86409916E+00  6.19264757E+00
  14   14   14     O    8   --   5.41955880E+01  8.27284093E+00 -2.51151492E+00  6.25482116E+00
  15   15   15     O    8   --   5.59873283E+01  8.29679192E+00 -2.46382761E+00  6.27570199E+00
  16   16   16     O    8   --   6.15779491E+01  8.31378291E+00 -2.30635391E+00  6.28910616E+00
  17   17   17     O    8   --   6.30059331E+01  8.31260370E+00 -2.31944466E+00  6.27506738E+00
  18   18   18     O    8   --   5.26122623E+01  8.26076855E+00 -2.90954222E+00  6.20014432E+00
  19   19   19     O    8   --   5.36542344E+01  8.25516917E+00 -2.86330318E+00  6.21619370E+00
  20   20   20     O    8   --   5.02957705E+01  8.19828898E+00 -2.91910436E+00  6.19198175E+00
  21   21   21     O    8   --   5.90429581E+01  8.29954436E+00 -2.45475905E+00  6.27179674E+00
  22   22   22     O    8   --   6.28756055E+01  8.29749509E+00 -2.32367335E+00  6.28991253E+00
  23   23   23     O    8   --   5.48504750E+01  8.29586026E+00 -2.47221692E+00  6.25942972E+00
  24   24   24     O    8   --   6.24483222E+01  8.30349092E+00 -2.31527459E+00  6.28745393E+00
  25   25   25     O    8   --   6.02094759E+01  8.21197735E+00 -2.80706090E+00  6.20403705E+00
  26   26   26     O    8   --   5.72388702E+01  8.27195950E+00 -2.48332300E+00  6.25904648E+00
  27   27   27     P    15  --   1.02811489E+02  1.45362453E+01  6.22359669E+00  4.55349677E+00
  28   28   28     P    15  --   9.89919695E+01  1.45957479E+01  6.28634143E+00  4.59265371E+00
  29   29   29     P    15  --   9.71909608E+01  1.43663368E+01  6.19637897E+00  4.60110491E+00
  30   30   30     P    15  --   1.04841187E+02  1.43252220E+01  6.27321597E+00  4.54542675E+00
  31   31   31     P    15  --   1.02342889E+02  1.44083603E+01  6.25012377E+00  4.59896036E+00
  32   32   32     P    15  --   9.92410308E+01  1.44486797E+01  6.24218420E+00  4.58905840E+00
  33   33   33     Zn   30  --   1.12908643E+02  2.90105492E+01  2.52330292E+00  1.15101969E+01
  34   34   34     Zn   30  --   1.19081945E+02  2.91008473E+01  2.33927565E+00  1.15186459E+01
  35   35   35     Zn   30  --   1.15342810E+02  2.88770472E+01  2.38400400E+00  1.14867357E+01
  36   36   36     Zn   30  --   1.16650596E+02  2.85465221E+01  2.53986666E+00  1.15095450E+01
  37   37   37     Zn   30  --   1.16807292E+02  2.86847779E+01  2.44688962E+00  1.14908261E+01
  38   38   38     Zn   30  --   1.09212558E+02  3.12684204E+01  2.42186453E+00  1.14947975E+01
------------------------------------------------------------------------------------------------
  Sum                            2.78289682E+03  4.70197823E+02 -1.17406085E-10  2.51999999E+02
```

critic2 took 16.3 s, reading the grids included, with 16 threads (AMD EPYC).

| Element | Valence | Mean N | Hirshfeld charge (e) | Bader charge (e) |
| --- | --- | --- | --- | --- |
| Zn | 12 | 11.502 | +0.498 | +1.427 |
| B | 3 | 2.774 | +0.226 | +2.450 |
| P | 5 | 4.580 | +0.420 | +3.763 |
| O | 6 | 6.248 | -0.248 | -1.502 |

The nominal charges are oxidation states that were assumed with the composition, and not calculated, so they need not be this structure's. Against them the mean Bader charges are Zn +1.43 for +2 (71%), B +2.45 for +3 (82%), P +3.76 for +5 (75%) and O -1.50 for -2 (75%).

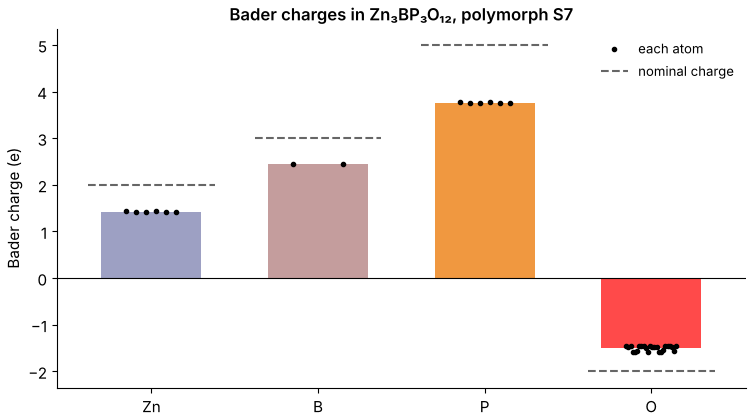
The Bader charge of each atom (dots) and each element's mean (bars), with the assumed nominal charges (dashed).

Neighbours are pairs with no third atom in the sphere that they span, and within 1.2 times either atom's nearest distance, with each distance scaled by the two covalent radii. A contact with under a fifth of the density of the densest one between the same elements is left out, as is one whose line dips twice. Along each pair's straight line the density of all electrons was interpolated, and its least value found. That lies close to the bond critical point of an unbent bond. It is low where closed shells touch, and higher where electrons are shared. Its place divides the distance into two radii.

| Pair | Distance (Å) | In the cell | Least density (e/Å³) | First radius (Å) | Second radius (Å) |
| --- | --- | --- | --- | --- | --- |
| P4–O15 | 1.478 | 1 | 1.684 | 0.61 | 0.87 |
| P3–O10 | 1.491 | 1 | 1.656 | 0.61 | 0.88 |
| P5–O14 | 1.501 | 1 | 1.622 | 0.62 | 0.89 |
| P6–O22 | 1.506 | 1 | 1.624 | 0.62 | 0.89 |
| P2–O8 | 1.518 | 1 | 1.567 | 0.62 | 0.90 |
| P1–O3 | 1.519 | 1 | 1.584 | 0.61 | 0.91 |
| P6–O13 | 1.523 | 1 | 1.558 | 0.61 | 0.91 |
| P5–O20 | 1.524 | 1 | 1.549 | 0.61 | 0.91 |
| P2–O2 | 1.528 | 1 | 1.540 | 0.61 | 0.92 |
| P1–O24 | 1.531 | 1 | 1.534 | 0.61 | 0.92 |
| P6–O21 | 1.535 | 1 | 1.518 | 0.61 | 0.92 |
| P3–O1 | 1.536 | 1 | 1.521 | 0.61 | 0.92 |
| P3–O9 | 1.536 | 1 | 1.521 | 0.61 | 0.92 |
| P1–O11 | 1.537 | 1 | 1.468 | 0.61 | 0.92 |
| P2–O7 | 1.538 | 1 | 1.518 | 0.62 | 0.92 |
| P4–O12 | 1.539 | 1 | 1.510 | 0.62 | 0.92 |
| P1–O16 | 1.552 | 1 | 1.439 | 0.62 | 0.93 |
| P5–O19 | 1.553 | 1 | 1.468 | 0.62 | 0.93 |
| P4–O23 | 1.557 | 1 | 1.425 | 0.62 | 0.93 |
| P2–O5 | 1.567 | 1 | 1.398 | 0.63 | 0.94 |
| P4–O4 | 1.572 | 1 | 1.374 | 0.63 | 0.94 |
| P3–O6 | 1.589 | 1 | 1.330 | 0.64 | 0.95 |
| P5–O17 | 1.592 | 1 | 1.320 | 0.64 | 0.96 |
| P6–O18 | 1.614 | 1 | 1.259 | 0.65 | 0.97 |
| B2–O5 | 1.431 | 1 | 1.204 | 0.46 | 0.97 |
| B1–O17 | 1.438 | 1 | 1.193 | 0.46 | 0.98 |
| B1–O11 | 1.446 | 1 | 1.114 | 0.46 | 0.98 |
| B2–O23 | 1.457 | 1 | 1.111 | 0.47 | 0.99 |
| B1–O4 | 1.475 | 1 | 1.060 | 0.47 | 1.00 |
| B2–O16 | 1.480 | 1 | 1.038 | 0.47 | 1.01 |
| B1–O6 | 1.503 | 1 | 0.993 | 0.48 | 1.02 |
| B2–O18 | 1.517 | 1 | 0.958 | 0.49 | 1.03 |
| Zn2–O15 | 1.866 | 1 | 0.708 | 0.91 | 0.95 |
| Zn4–O14 | 1.889 | 1 | 0.692 | 0.93 | 0.96 |
| Zn6–O8 | 1.897 | 1 | 0.683 | 0.93 | 0.97 |
| Zn3–O20 | 1.910 | 1 | 0.665 | 0.94 | 0.97 |
| Zn2–O22 | 1.925 | 1 | 0.643 | 0.94 | 0.98 |
| Zn2–O7 | 1.968 | 1 | 0.585 | 0.96 | 1.00 |
| Zn5–O3 | 1.970 | 1 | 0.576 | 0.97 | 1.00 |
| Zn4–O24 | 1.989 | 1 | 0.542 | 0.97 | 1.01 |
| Zn5–O21 | 1.990 | 1 | 0.557 | 0.98 | 1.01 |
| Zn1–O10 | 1.996 | 1 | 0.524 | 0.98 | 1.02 |
| Zn6–O13 | 2.002 | 1 | 0.535 | 0.98 | 1.02 |
| Zn3–O1 | 2.009 | 1 | 0.525 | 0.98 | 1.02 |
| Zn2–O9 | 2.019 | 1 | 0.522 | 0.99 | 1.03 |
| Zn3–O12 | 2.020 | 1 | 0.517 | 0.99 | 1.03 |
| Zn1–O2 | 2.042 | 1 | 0.494 | 0.98 | 1.06 |
| Zn4–O7 | 2.047 | 1 | 0.482 | 1.00 | 1.04 |
| Zn1–O12 | 2.051 | 1 | 0.475 | 1.00 | 1.05 |
| Zn1–O19 | 2.058 | 1 | 0.481 | 0.99 | 1.07 |
| Zn3–O18 | 2.077 | 1 | 0.451 | 1.00 | 1.08 |
| Zn4–O9 | 2.078 | 1 | 0.445 | 1.02 | 1.06 |
| Zn6–O6 | 2.104 | 1 | 0.416 | 1.03 | 1.07 |
| Zn6–O24 | 2.118 | 1 | 0.419 | 1.02 | 1.10 |
| Zn5–O19 | 2.123 | 1 | 0.406 | 1.04 | 1.08 |
| Zn5–O1 | 2.123 | 1 | 0.409 | 1.02 | 1.10 |
| Zn1–O21 | 2.137 | 1 | 0.388 | 1.05 | 1.09 |
| Zn5–O2 | 2.173 | 1 | 0.347 | 1.06 | 1.11 |
| Zn4–O13 | 2.243 | 1 | 0.302 | 1.10 | 1.14 |

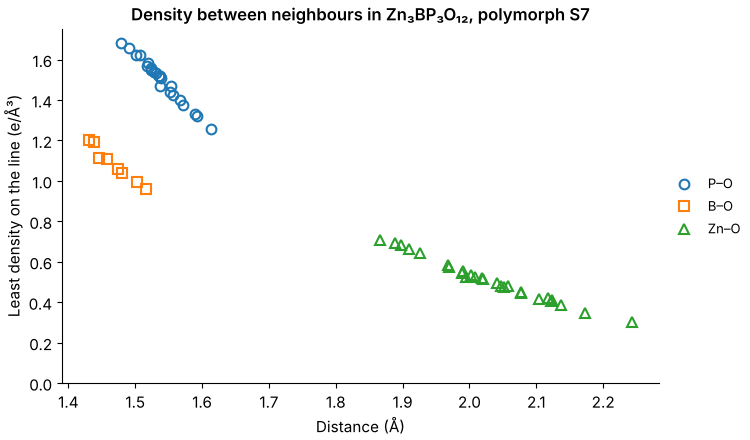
The least electron density on the straight line between each pair of neighbours, against their distance.

This is the density in e/Å³ along the densest contact of each pair of elements, against the share of the way from the first atom to the second.

| Share | P–O, 1.48 Å | B–O, 1.43 Å | Zn–O, 1.87 Å |
| --- | --- | --- | --- |
| 0.15 | 47.5 | 10.2 | 47.6 |
| 0.20 | 19.6 | 3.46 | 24.1 |
| 0.25 | 7.7 | 1.65 | 10.6 |
| 0.30 | 3.37 | 1.23 | 4.6 |
| 0.35 | 2 | 1.23 | 2.14 |
| 0.40 | 1.69 | 1.35 | 1.15 |
| 0.45 | 1.76 | 1.55 | 0.783 |
| 0.50 | 2 | 1.84 | 0.71 |
| 0.55 | 2.35 | 2.22 | 0.821 |
| 0.60 | 2.81 | 2.74 | 1.1 |
| 0.65 | 3.43 | 3.45 | 1.59 |
| 0.70 | 4.23 | 4.35 | 2.35 |
| 0.75 | 5.18 | 5.44 | 3.48 |
| 0.80 | 6.32 | 6.76 | 4.98 |
| 0.85 | 9.34 | 10.3 | 6.85 |

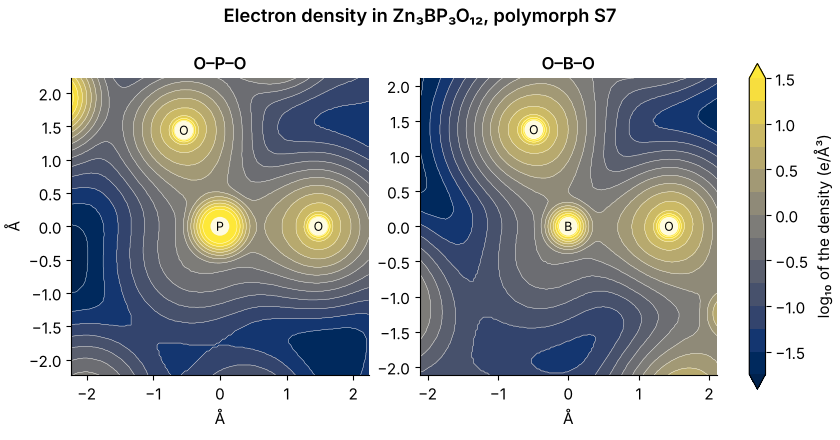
The density of all electrons in planes through O–P–O and O–B–O, with contours a quarter of a decade apart. Atoms within 0.35 Å of a plane are labelled.

The electron localisation function, ELF, is near 1 where electrons pair, 0.5 in a uniform gas, and near 0 between closed shells. It was found from the smooth valence orbitals on a grid of 40×50×54 points, so it is only qualitative near a nucleus, and means nothing inside the cores. These are its values along the same lines.

| Share | P–O | B–O | Zn–O |
| --- | --- | --- | --- |
| 0.25 | 0.27 | 0.42 | 0.02 |
| 0.30 | 0.46 | 0.63 | 0.06 |
| 0.35 | 0.63 | 0.78 | 0.11 |
| 0.40 | 0.74 | 0.86 | 0.15 |
| 0.45 | 0.80 | 0.89 | 0.16 |
| 0.50 | 0.82 | 0.89 | 0.23 |
| 0.55 | 0.83 | 0.89 | 0.40 |
| 0.60 | 0.83 | 0.88 | 0.64 |
| 0.65 | 0.80 | 0.85 | 0.80 |
| 0.70 | 0.74 | 0.79 | 0.84 |
| 0.75 | 0.65 | 0.69 | 0.82 |

| Pair | Mean ELF where the density is least |
| --- | --- |
| P–O | 0.80 |
| B–O | 0.67 |
| Zn–O | 0.16 |

Only the outer shell of B counts in this ELF, which raises it beside that element even where a bond is ionic. A high value there doesn't show covalent bonding.

Its maxima above 0.6 that lie over 0.45 Å from every nucleus mark bonding pairs, lone pairs, or the closed outer shell of an anion or a cation. One this close to a heavy atom can lie inside its core. In a void with almost no density the function is unreliable. Those over 0.5 Å beyond the nearest atom's covalent radius aren't listed. This is the highest beside each site.

| Nearest site | ELF | Fractional position | Distance (Å) | Next nearest | Its distance (Å) |
| --- | --- | --- | --- | --- | --- |
| O5 | 0.89 | 0.125 0.400 0.370 | 0.60 | B2 | 1.77 |
| B1 | 0.89 | 0.500 0.780 0.852 | 0.68 | O17 | 0.76 |
| O17 | 0.89 | 0.550 0.940 0.870 | 0.61 | B1 | 1.85 |
| O23 | 0.89 | 0.275 0.160 0.500 | 0.65 | B2 | 1.80 |
| O18 | 0.89 | 0.975 0.180 0.444 | 0.66 | B2 | 0.86 |
| O16 | 0.89 | 0.975 0.080 0.296 | 0.71 | B2 | 0.77 |
| O11 | 0.89 | 0.650 0.740 0.889 | 0.72 | B1 | 0.73 |
| O6 | 0.89 | 0.500 0.700 0.944 | 0.69 | B1 | 0.83 |
| O4 | 0.89 | 0.475 0.620 0.778 | 0.74 | B1 | 0.76 |
| O20 | 0.88 | 0.000 0.720 0.741 | 0.61 | P5 | 1.90 |
| O9 | 0.88 | 0.300 0.480 0.185 | 0.62 | P3 | 1.80 |
| O1 | 0.88 | 0.050 0.400 0.907 | 0.62 | P3 | 1.86 |
| O24 | 0.88 | 0.100 0.720 0.056 | 0.62 | P1 | 1.82 |
| O19 | 0.88 | 0.225 0.020 0.685 | 0.60 | P5 | 1.74 |
| O8 | 0.88 | 0.575 0.260 0.241 | 0.59 | P2 | 1.88 |
| O22 | 0.88 | 0.925 0.860 0.426 | 0.57 | P6 | 1.92 |
| O7 | 0.88 | 0.825 0.540 0.204 | 0.59 | P2 | 1.85 |
| O14 | 0.88 | 0.350 0.700 0.519 | 0.62 | P5 | 1.88 |
| O3 | 0.88 | 0.200 0.100 0.093 | 0.58 | P1 | 1.82 |
| O13 | 0.88 | 0.475 0.000 0.407 | 0.57 | P6 | 1.80 |
| O21 | 0.87 | 0.700 0.000 0.685 | 0.57 | P6 | 1.83 |
| O10 | 0.87 | 0.600 0.440 0.037 | 0.59 | P3 | 1.81 |
| O2 | 0.87 | 0.925 0.260 0.000 | 0.58 | Zn5 | 1.79 |
| O12 | 0.87 | 0.650 0.280 0.630 | 0.61 | P4 | 1.78 |
| O15 | 0.86 | 0.625 0.580 0.537 | 0.59 | P4 | 1.78 |

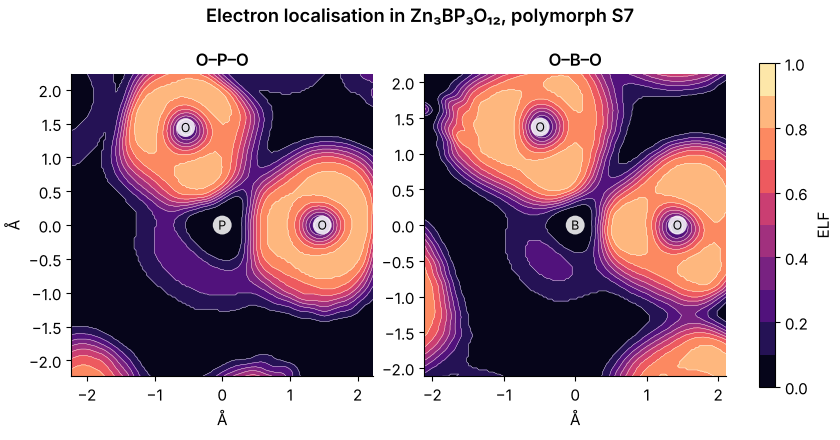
The electron localisation function of the valence electrons in planes through O–P–O and O–B–O. Atoms within 0.35 Å of a plane are labelled, and values inside their cores mean nothing. Any specks or ragged edges where the density is low are numerical noise.

VASP averages an electron's electrostatic energy in the smooth density over a small sphere round each nucleus. Between atoms of one element, a lower energy tends to bind the core electrons more tightly. It isn't a core level, which also feels exchange and correlation, and the true shape of the atom's own shells inside its sphere. So calculated core levels can split by more or less. These are VASP's values in eV, with the atoms in order of atomic number.

```
 average (electrostatic) potential at core
       1 -30.4939       2 -30.4359       3-120.0777       4-119.5633       5-119.8294
       6-120.6328       7-120.1581       8-120.9237       9-119.7242      10-119.4338
      11-120.1041      12-119.3443      13-120.6593      14-120.0952      15-119.6340
      16-119.0557      17-119.4674      18-120.6447      19-120.2019      20-120.7915
      21-119.6982      22-119.4192      23-119.8650      24-119.3129      25-120.4347
      26-120.1795      27-135.6773      28-135.0154      29-135.3020      30-135.4927
      31-134.8989      32-135.1591      33 -68.1455      34 -67.9771      35 -68.5873
      36 -68.0450      37 -68.4090      38 -68.5563
```

| Site | Energy at the core (eV) | Below the element's mean (eV) | Madelung potential of the Bader charges (V) | Of the nominal charges (V) |
| --- | --- | --- | --- | --- |
| Zn1 | -68.145 | -0.14 | -18.66 | -25.79 |
| Zn2 | -67.977 | -0.31 | -18.50 | -25.77 |
| Zn3 | -68.587 | +0.30 | -17.39 | -24.03 |
| Zn4 | -68.045 | -0.24 | -19.46 | -26.85 |
| Zn5 | -68.409 | +0.12 | -17.77 | -24.75 |
| Zn6 | -68.556 | +0.27 | -17.01 | -23.39 |
| B1 | -30.494 | +0.03 | -33.61 | -41.41 |
| B2 | -30.436 | -0.03 | -33.69 | -41.74 |
| P1 | -135.677 | +0.42 | -43.52 | -57.48 |
| P2 | -135.015 | -0.24 | -44.22 | -59.00 |
| P3 | -135.302 | +0.04 | -43.69 | -58.28 |
| P4 | -135.493 | +0.24 | -44.47 | -58.73 |
| P5 | -134.899 | -0.36 | -44.24 | -59.19 |
| P6 | -135.159 | -0.10 | -44.20 | -59.27 |
| O1 | -120.078 | +0.11 | +21.35 | +29.13 |
| O2 | -119.563 | -0.41 | +21.04 | +28.43 |
| O3 | -119.829 | -0.14 | +22.11 | +29.96 |
| O4 | -120.633 | +0.66 | +27.49 | +35.03 |
| O5 | -120.158 | +0.19 | +26.65 | +33.73 |
| O6 | -120.924 | +0.95 | +26.49 | +34.30 |
| O7 | -119.724 | -0.24 | +20.79 | +28.32 |
| O8 | -119.434 | -0.53 | +21.71 | +29.41 |
| O9 | -120.104 | +0.14 | +21.36 | +29.06 |
| O10 | -119.344 | -0.62 | +22.16 | +29.67 |
| O11 | -120.659 | +0.69 | +27.11 | +34.53 |
| O12 | -120.095 | +0.13 | +21.44 | +29.21 |
| O13 | -119.634 | -0.33 | +21.27 | +28.82 |
| O14 | -119.056 | -0.91 | +20.94 | +28.23 |
| O15 | -119.467 | -0.50 | +21.74 | +29.23 |
| O16 | -120.645 | +0.68 | +27.73 | +35.32 |
| O17 | -120.202 | +0.23 | +26.17 | +33.27 |
| O18 | -120.791 | +0.82 | +25.42 | +32.90 |
| O19 | -119.698 | -0.27 | +20.81 | +28.36 |
| O20 | -119.419 | -0.55 | +21.47 | +29.15 |
| O21 | -119.865 | -0.10 | +20.55 | +28.03 |
| O22 | -119.313 | -0.66 | +21.20 | +28.61 |
| O23 | -120.435 | +0.47 | +25.95 | +33.01 |
| O24 | -120.180 | +0.21 | +21.75 | +29.57 |

The Madelung potentials are Ewald sums over point charges at the other nuclei. A higher one binds electrons more tightly, but it leaves out the atom's own charge and the shapes of its neighbours, so it need not follow small shifts. Their energy, E = ½ Σ qV, is -28.31 eV per atom with the Bader charges and -49.75 with the nominal ones.

## Thermal expansion and heat capacity of polymorph S7

The phonons here are calculated in the learned interatomic potential that was used for the structure search.

A harmonic crystal doesn't expand. A real one does because its frequencies change with strain, so that straining it can lower the phonons' free energy at the cost of some elastic energy. Two routes are taken. The first expands to first order about the static structure, which gives every direction. The second finds the least of the free energy over several volumes, which also gives the bulk modulus against temperature, but it keeps the static shape of the cell at each volume. Neither includes the change of frequency that the phonons' own amplitudes bring.

### Polymorph S7

The structure (P1, 38 atoms) was taken from DFT and relaxed again in the learned potential, since phonons need a structure at rest in the forces that are used. Its volume went from 10.852 to 10.928 Å³ per atom, a change of 0.7%, and the furthest that an atom moved within the cell was 0.078 Å. The conventional cell is then a = 6.614, b = 8.368 and c = 9.050 Å, with α = 110.2°, β = 104.7° and γ = 106.4°.

The force constants come from moving each of the 38 atoms of the primitive cell by ±0.02 Å along three axes, in a supercell of 3496 atoms. On a mesh of 8×8×6 wave vectors, which avoids Γ, the frequencies reach 39.98 THz and average 15.85 THz. The lowest is 0.40 THz, so none is imaginary.

The mesh's modes are spread as follows, per atom of the crystal. Each mode is divided among the elements by their shares of its kinetic energy.

| Frequency (THz) | All | B | O | P | Zn |
| --- | --- | --- | --- | --- | --- |
| 0.00 to 1.33 | 0.0103 | 0.0002 | 0.0038 | 0.0017 | 0.0046 |
| 1.33 to 2.67 | 0.1325 | 0.0015 | 0.0454 | 0.0160 | 0.0697 |
| 2.67 to 4.00 | 0.2255 | 0.0022 | 0.0794 | 0.0209 | 0.1230 |
| 4.00 to 5.33 | 0.2459 | 0.0020 | 0.1159 | 0.0235 | 0.1045 |
| 5.33 to 6.66 | 0.2271 | 0.0023 | 0.1214 | 0.0222 | 0.0813 |
| 6.66 to 8.00 | 0.1192 | 0.0015 | 0.0831 | 0.0127 | 0.0220 |
| 8.00 to 9.33 | 0.1346 | 0.0015 | 0.0976 | 0.0186 | 0.0169 |
| 9.33 to 10.66 | 0.1421 | 0.0011 | 0.1057 | 0.0201 | 0.0152 |
| 10.66 to 11.99 | 0.1421 | 0.0017 | 0.1066 | 0.0170 | 0.0169 |
| 11.99 to 13.33 | 0.1024 | 0.0017 | 0.0850 | 0.0094 | 0.0063 |
| 13.33 to 14.66 | 0.1309 | 0.0042 | 0.1117 | 0.0118 | 0.0032 |
| 14.66 to 15.99 | 0.1483 | 0.0037 | 0.1197 | 0.0221 | 0.0028 |
| 15.99 to 17.33 | 0.1188 | 0.0058 | 0.0870 | 0.0245 | 0.0016 |
| 17.33 to 18.66 | 0.1360 | 0.0043 | 0.1007 | 0.0289 | 0.0021 |
| 18.66 to 19.99 | 0.0985 | 0.0032 | 0.0742 | 0.0194 | 0.0018 |
| 19.99 to 21.32 | 0.0932 | 0.0030 | 0.0700 | 0.0193 | 0.0009 |
| 21.32 to 22.66 | 0.0030 | 0.0001 | 0.0022 | 0.0007 | 0.0000 |
| 25.32 to 26.65 | 0.0748 | 0.0274 | 0.0379 | 0.0094 | 0.0001 |
| 26.65 to 27.99 | 0.0585 | 0.0163 | 0.0343 | 0.0077 | 0.0001 |
| 27.99 to 29.32 | 0.0770 | 0.0231 | 0.0457 | 0.0081 | 0.0001 |
| 29.32 to 30.65 | 0.0565 | 0.0025 | 0.0394 | 0.0145 | 0.0000 |
| 30.65 to 31.99 | 0.1208 | 0.0080 | 0.0825 | 0.0302 | 0.0001 |
| 31.99 to 33.32 | 0.0966 | 0.0089 | 0.0593 | 0.0283 | 0.0001 |
| 33.32 to 34.65 | 0.1198 | 0.0213 | 0.0709 | 0.0274 | 0.0001 |
| 34.65 to 35.98 | 0.0911 | 0.0071 | 0.0566 | 0.0274 | 0.0001 |
| 35.98 to 37.32 | 0.0480 | 0.0018 | 0.0294 | 0.0167 | 0.0001 |
| 37.32 to 38.65 | 0.0200 | 0.0010 | 0.0119 | 0.0070 | 0.0000 |
| 38.65 to 39.98 | 0.0263 | 0.0007 | 0.0172 | 0.0084 | 0.0000 |

#### Heat capacity and entropy

With x = hν/kT, a mode adds k·x²eˣ/(eˣ − 1)² to the heat capacity, k[x/(eˣ − 1) − ln(1 − e⁻ˣ)] to the entropy, and hν/2 + kT ln(1 − e⁻ˣ) to the free energy. These are averaged over the mesh, and given per atom. The mean square frequency is 370.97 THz², which corresponds to a Debye temperature of (h/k)·√(5⟨ν²⟩/3) = 1193 K.

| T (K) | Free energy (meV) | Energy (meV) | Entropy (k) | Cv (k) | Cv (J/(g K)) |
| --- | --- | --- | --- | --- | --- |
| 0 | 98.33 | 98.33 | 0.0000 | 0.0000 | 0.0000 |
| 30 | 98.31 | 98.41 | 0.0370 | 0.1053 | 0.0338 |
| 40 | 98.26 | 98.54 | 0.0796 | 0.1973 | 0.0634 |
| 50 | 98.17 | 98.75 | 0.1343 | 0.2973 | 0.0955 |
| 75 | 97.71 | 99.65 | 0.3016 | 0.5401 | 0.1735 |
| 100 | 96.86 | 101.06 | 0.4872 | 0.7563 | 0.2429 |
| 125 | 95.60 | 102.90 | 0.6771 | 0.9490 | 0.3048 |
| 150 | 93.94 | 105.13 | 0.8656 | 1.1219 | 0.3603 |
| 200 | 89.42 | 110.62 | 1.2304 | 1.4182 | 0.4555 |
| 250 | 83.37 | 117.28 | 1.5739 | 1.6623 | 0.5339 |
| 300 | 75.89 | 124.89 | 1.8955 | 1.8656 | 0.5992 |
| 350 | 67.07 | 133.31 | 2.1962 | 2.0351 | 0.6536 |
| 400 | 56.99 | 142.39 | 2.4775 | 2.1757 | 0.6988 |
| 450 | 45.74 | 152.02 | 2.7407 | 2.2922 | 0.7362 |
| 500 | 33.40 | 162.11 | 2.9873 | 2.3885 | 0.7671 |
| 600 | 5.68 | 183.36 | 3.4366 | 2.5350 | 0.8142 |
| 700 | −25.69 | 205.67 | 3.8355 | 2.6375 | 0.8471 |
| 800 | −60.31 | 228.74 | 4.1927 | 2.7111 | 0.8707 |
| 900 | −97.85 | 252.34 | 4.5153 | 2.7651 | 0.8881 |
| 1000 | −138.04 | 276.35 | 4.8089 | 2.8057 | 0.9011 |

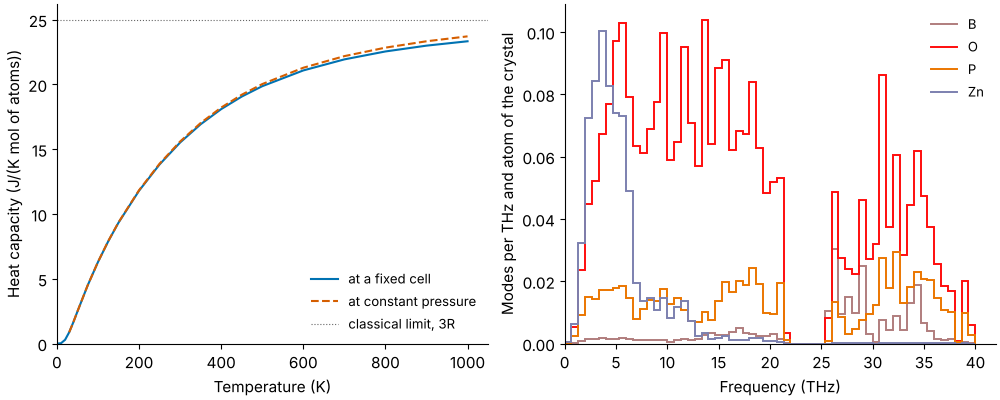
The lattice's heat capacity in S7 (left), and the density of the phonons from which it comes, divided among the elements by their shares of each mode's kinetic energy (right).

#### Stiffness

The cell was strained by ±0.6% in each of the six Voigt directions, with shears as engineering strains, and its atoms were relaxed each time. x, y and z are the Cartesian axes in which the conventional cell's unit vectors are a = (−1.000, 0.000, 0.000), b = (0.282, −0.959, 0.000), c = (0.253, 0.435, 0.864). Stresses are in GPa, and positive in tension.

| Strain | xx | yy | zz | yz | xz | xy | Energy (meV/atom) | Largest shift (Å) |
| --- | --- | --- | --- | --- | --- | --- | --- | --- |
| +xx | 0.761 | 0.402 | 0.338 | −0.102 | 0.091 | 0.040 | 0.161 | 0.017 |
| −xx | −0.785 | −0.422 | −0.355 | 0.102 | −0.094 | −0.039 | 0.164 | 0.016 |
| +yy | 0.406 | 0.930 | 0.445 | −0.033 | −0.021 | 0.033 | 0.194 | 0.020 |
| −yy | −0.419 | −0.925 | −0.445 | 0.029 | 0.021 | −0.042 | 0.194 | 0.021 |
| +zz | 0.349 | 0.454 | 0.887 | −0.061 | 0.027 | 0.083 | 0.180 | 0.034 |
| −zz | −0.346 | −0.441 | −0.835 | 0.046 | −0.011 | −0.095 | 0.176 | 0.041 |
| +yz | −0.102 | −0.031 | −0.049 | 0.315 | 0.006 | −0.020 | 0.069 | 0.013 |
| −yz | 0.102 | 0.031 | 0.055 | −0.319 | −0.007 | 0.018 | 0.069 | 0.013 |
| +xz | 0.093 | −0.022 | 0.019 | 0.005 | 0.321 | 0.020 | 0.070 | 0.015 |
| −xz | −0.093 | 0.020 | −0.021 | −0.008 | −0.321 | −0.023 | 0.070 | 0.015 |
| +xy | 0.039 | 0.035 | 0.090 | −0.020 | 0.022 | 0.227 | 0.051 | 0.014 |
| −xy | −0.041 | −0.041 | −0.089 | 0.018 | −0.022 | −0.231 | 0.051 | 0.014 |

Each column of the stiffness is the difference between two such stresses over 0.012. So C₁₁ = (0.761 − (−0.785))/0.012 = 128.8 GPa. Making the matrix symmetric and giving it the relaxed structure's symmetry changes no entry by more than 0.3 GPa.

| C (GPa) | xx | yy | zz | yz | xz | xy |
| --- | --- | --- | --- | --- | --- | --- |
| xx | 128.8 | 68.7 | 57.8 | −17.0 | 15.5 | 6.6 |
| yy | 68.7 | 154.6 | 74.4 | −5.2 | −3.5 | 6.3 |
| zz | 57.8 | 74.4 | 143.5 | −8.8 | 3.3 | 14.9 |
| yz | −17.0 | −5.2 | −8.8 | 52.8 | 1.1 | −3.2 |
| xz | 15.5 | −3.5 | 3.3 | 1.1 | 53.5 | 3.6 |
| xy | 6.6 | 6.3 | 14.9 | −3.2 | 3.6 | 38.1 |

Its least eigenvalue is 34.6 GPa, so it resists every strain. Its inverse is the compliance S, and one over the sum of S's upper left nine entries is the static bulk modulus under even pressure, 85.3 GPa.

#### Grüneisen parameters

The force constants were calculated again in each of the twelve strained cells. A mode with eigenvector e and angular frequency ω then has γᵢ = −⟨e|∂D/∂εᵢ|e⟩/(2ω²) = −∂ln ω/∂εᵢ, where D is the dynamical matrix, and its volume parameter is the mean of γ along x, y and z. The optical modes at Γ are these. Modes within 0.005 THz share their mean. No separate long-range electric term is added to the phonons, so the splitting of longitudinal from transverse optical modes is missing at Γ and rough near it.

| Mode | THz | Mostly | γ xx | γ yy | γ zz | γ volume |
| --- | --- | --- | --- | --- | --- | --- |
| 4 | 1.96 | Zn 65% | −1.93 | −2.45 | −4.43 | −2.94 |
| 5 | 2.55 | Zn 61% | 3.00 | −0.41 | −0.64 | 0.65 |
| 6 | 2.69 | O 56% | 0.41 | −1.22 | −1.92 | −0.91 |
| 7 | 2.75 | Zn 81% | 3.81 | 3.46 | 2.10 | 3.12 |
| 8 | 2.92 | Zn 66% | 0.58 | −0.37 | −0.04 | 0.06 |
| 9 | 3.26 | Zn 63% | −0.37 | −0.12 | −1.04 | −0.51 |
| 10 | 3.36 | Zn 53% | −0.37 | −0.22 | −1.09 | −0.56 |
| 11 | 3.51 | Zn 55% | 1.58 | 1.02 | 0.57 | 1.06 |
| 12 | 3.66 | Zn 55% | 0.06 | 0.42 | −0.42 | 0.02 |
| 13 | 3.73 | Zn 54% | 1.03 | 0.89 | 0.70 | 0.87 |
| 14 | 3.92 | Zn 59% | 0.97 | 1.09 | 1.35 | 1.13 |
| 15 | 4.14 | O 49% | 0.94 | 0.59 | 0.10 | 0.54 |
| 16 | 4.18 | O 43% | 1.49 | 1.24 | 1.44 | 1.39 |
| 17 | 4.38 | Zn 54% | 1.77 | 0.85 | 1.74 | 1.45 |
| 18 | 4.48 | Zn 60% | 1.36 | 0.70 | 1.07 | 1.04 |
| 19 | 4.73 | O 55% | 0.97 | 0.37 | 0.24 | 0.53 |
| 20 | 4.95 | O 56% | 0.65 | 0.65 | 0.21 | 0.50 |
| 21 | 5.02 | O 51% | 0.46 | 1.31 | 0.88 | 0.88 |
| 22 | 5.09 | O 56% | 1.14 | 1.06 | 1.10 | 1.10 |
| 23 | 5.31 | O 49% | 0.68 | 2.11 | 0.49 | 1.09 |
| 24 | 5.37 | O 50% | 1.88 | 0.92 | 0.86 | 1.22 |
| 25 | 5.43 | O 54% | 1.74 | 1.33 | 1.17 | 1.42 |
| 26 | 5.53 | Zn 48% | 1.02 | 0.94 | 0.65 | 0.87 |
| 27 | 5.80 | O 59% | 1.86 | 1.38 | 1.95 | 1.73 |
| 28 | 5.87 | O 61% | 0.59 | 0.46 | −0.14 | 0.30 |
| 29 | 5.95 | O 60% | 1.28 | 1.19 | 1.56 | 1.35 |
| 30 | 6.07 | O 54% | 1.16 | 1.50 | 0.59 | 1.08 |
| 31 | 6.25 | Zn 68% | 1.23 | 1.55 | 0.78 | 1.18 |
| 32 | 6.44 | O 72% | 1.14 | 0.90 | 0.55 | 0.86 |
| 33 | 6.74 | O 64% | 0.80 | 1.43 | 0.97 | 1.07 |
| 34 | 7.02 | O 78% | 0.82 | 0.83 | 0.10 | 0.59 |
| 35 | 7.16 | O 68% | 0.75 | 0.59 | 0.10 | 0.48 |
| 36 | 7.58 | O 69% | 0.89 | 0.82 | 0.11 | 0.61 |
| 37 | 8.03 | O 70% | 1.26 | 1.23 | 0.21 | 0.90 |
| 38 | 8.43 | O 75% | 0.94 | 0.92 | 0.28 | 0.71 |
| 39 | 8.55 | O 67% | 1.02 | 0.77 | 0.66 | 0.82 |
| 40 | 8.90 | O 73% | 0.85 | 0.32 | 0.02 | 0.40 |
| 41 | 9.14 | O 78% | 0.74 | 0.57 | 0.74 | 0.68 |
| 42 | 9.24 | O 83% | 0.73 | 0.53 | 0.36 | 0.54 |
| 43 | 9.33 | O 70% | −0.14 | 0.38 | −1.20 | −0.32 |
| 44 | 9.70 | O 83% | 0.36 | 0.42 | −0.06 | 0.24 |
| 45 | 9.85 | O 72% | 0.88 | 1.17 | 0.39 | 0.81 |
| 46 | 9.98 | O 75% | 1.20 | 1.31 | 1.05 | 1.19 |
| 47 | 10.32 | O 73% | 0.71 | 0.77 | 0.72 | 0.73 |
| 48 | 10.81 | O 67% | 0.57 | 1.06 | 0.48 | 0.70 |
| 49 | 11.25 | O 69% | 1.03 | 1.44 | 0.84 | 1.10 |
| 50 | 11.42 | O 75% | 0.83 | 1.34 | 0.03 | 0.73 |
| 51 | 11.76 | O 81% | 0.45 | 0.41 | 0.02 | 0.29 |
| 52 | 11.78 | O 74% | 1.06 | 0.93 | 0.04 | 0.67 |
| 53 | 12.11 | O 87% | 0.45 | 0.03 | −0.39 | 0.03 |
| 54 | 12.21 | O 86% | 0.75 | 0.81 | 0.57 | 0.71 |
| 55 | 12.53 | O 84% | 0.58 | 0.63 | 0.83 | 0.68 |
| 56 | 13.15 | O 85% | 0.68 | 0.70 | 0.81 | 0.73 |
| 57 | 13.31 | O 83% | 0.72 | 0.51 | 0.78 | 0.67 |
| 58 | 13.45 | O 86% | 0.50 | 0.30 | 0.46 | 0.42 |
| 59 | 13.76 | O 82% | 0.33 | 0.55 | 0.62 | 0.50 |
| 60 | 13.88 | O 88% | 0.60 | 0.51 | 0.57 | 0.56 |
| 61 | 14.37 | O 81% | 0.46 | 0.60 | 0.46 | 0.51 |
| 62 | 14.87 | O 81% | 0.56 | 0.71 | 0.53 | 0.60 |
| 63 | 14.89 | O 88% | 0.43 | 0.78 | 0.54 | 0.58 |
| 64 | 15.11 | O 82% | 0.50 | 0.65 | 0.36 | 0.50 |
| 65 | 15.49 | O 76% | 0.29 | 0.22 | −0.07 | 0.15 |
| 66 | 15.82 | O 83% | 0.40 | 0.27 | 0.05 | 0.24 |
| 67 | 15.86 | O 80% | 0.29 | 0.12 | 0.00 | 0.14 |
| 68 | 16.06 | O 70% | 0.29 | 0.16 | 0.28 | 0.24 |
| 69 | 16.31 | O 72% | 0.37 | 0.30 | 0.37 | 0.34 |
| 70 | 16.52 | O 75% | 0.27 | 0.21 | 0.08 | 0.19 |
| 71 | 17.04 | O 74% | 0.46 | 0.47 | 0.44 | 0.46 |
| 72 | 17.24 | O 71% | 0.33 | 0.14 | 0.15 | 0.21 |
| 73 | 17.50 | O 74% | 0.47 | 0.34 | 0.37 | 0.39 |
| 74 | 18.00 | O 74% | 0.48 | 0.40 | 0.58 | 0.49 |
| 75 | 18.34 | O 74% | 0.26 | 0.37 | 0.26 | 0.30 |
| 76 | 18.46 | O 74% | 0.42 | 0.68 | 0.51 | 0.54 |
| 77 | 18.56 | O 70% | 0.15 | 0.22 | 0.29 | 0.22 |
| 78 | 18.78 | O 72% | 0.46 | 0.54 | 0.54 | 0.51 |
| 79 | 19.13 | O 70% | 0.29 | 0.37 | 0.20 | 0.28 |
| 80 | 19.48 | O 80% | 0.48 | 0.70 | 0.42 | 0.53 |
| 81 | 19.96 | O 83% | 0.30 | 0.50 | 0.35 | 0.38 |
| 82 | 20.21 | O 75% | 0.18 | 0.42 | 0.34 | 0.31 |
| 83 | 20.96 | O 72% | 0.19 | 0.37 | 0.34 | 0.30 |
| 84 | 21.28 | O 74% | 0.39 | 0.45 | 0.58 | 0.47 |
| 85 | 25.75 | B 55% | 0.71 | 0.20 | 1.17 | 0.69 |
| 86 | 26.18 | O 50% | 0.54 | 0.48 | 0.81 | 0.61 |
| 87 | 26.59 | O 62% | 0.53 | 0.43 | 0.49 | 0.48 |
| 88 | 26.97 | O 61% | 0.57 | 0.52 | 1.03 | 0.71 |
| 89 | 27.67 | O 55% | 0.61 | 0.31 | 0.65 | 0.53 |
| 90 | 28.10 | O 68% | 0.41 | 0.57 | 0.60 | 0.53 |
| 91 | 28.93 | O 70% | 0.32 | 0.60 | 0.57 | 0.50 |
| 92 | 29.04 | B 65% | 0.00 | 0.40 | 1.13 | 0.51 |
| 93 | 29.73 | O 70% | 0.16 | 0.51 | 0.67 | 0.45 |
| 94 | 30.22 | O 72% | 0.11 | 0.32 | 0.50 | 0.31 |
| 95 | 30.45 | O 70% | 0.29 | 0.51 | 0.68 | 0.49 |
| 96 | 30.79 | O 72% | 0.34 | 0.35 | 0.69 | 0.46 |
| 97 | 30.99 | O 79% | 0.30 | 0.31 | 0.49 | 0.37 |
| 98 | 31.45 | O 63% | 0.31 | 0.36 | 0.52 | 0.40 |
| 99 | 31.95 | O 64% | 0.53 | 0.24 | 0.43 | 0.40 |
| 100 | 32.17 | O 60% | 0.38 | 0.69 | 0.47 | 0.51 |
| 101 | 32.30 | O 59% | 0.52 | 0.51 | 0.45 | 0.49 |
| 102 | 32.45 | O 65% | 0.24 | 0.40 | 0.32 | 0.32 |
| 103 | 33.06 | O 60% | 0.29 | 0.17 | 0.20 | 0.22 |
| 104 | 33.69 | O 56% | 0.44 | 0.31 | 0.24 | 0.33 |
| 105 | 34.09 | O 56% | 0.24 | 0.32 | 0.26 | 0.27 |
| 106 | 34.29 | O 58% | 0.30 | 0.38 | 0.36 | 0.35 |
| 107 | 34.42 | O 66% | 0.08 | 0.25 | 0.41 | 0.25 |
| 108 | 34.60 | O 58% | 0.38 | 0.26 | 0.30 | 0.31 |
| 109 | 35.24 | O 68% | 0.22 | 0.43 | 0.44 | 0.36 |
| 110 | 35.37 | O 60% | 0.14 | 0.17 | 0.23 | 0.18 |
| 111 | 35.47 | O 61% | 0.11 | 0.20 | 0.04 | 0.11 |
| 112 | 36.54 | O 62% | 0.26 | 0.58 | 0.26 | 0.37 |
| 113 | 36.88 | O 63% | 0.31 | 0.44 | 0.22 | 0.32 |
| 114 | 39.01 | O 66% | 0.54 | 0.56 | 0.80 | 0.63 |

Over the whole mesh, with the branches numbered by frequency at each wave vector:

| Branch | Range (THz) | Mean γ | Its standard deviation | Heat capacity at 300 K (k) | Mostly |
| --- | --- | --- | --- | --- | --- |
| 1 | 0.40 to 2.05 | −2.63 | 2.30 | 0.995 | Zn 48% |
| 2 | 0.52 to 2.22 | −1.08 | 1.06 | 0.993 | Zn 49% |
| 3 | 0.89 to 2.39 | −0.98 | 1.22 | 0.991 | Zn 52% |
| 4 | 1.99 to 2.53 | −0.29 | 0.91 | 0.989 | Zn 54% |
| 5 | 2.36 to 2.70 | 0.00 | 0.75 | 0.987 | Zn 55% |
| 6 | 2.53 to 2.88 | 0.43 | 1.11 | 0.985 | Zn 57% |
| 7 | 2.69 to 3.04 | 0.42 | 0.76 | 0.983 | Zn 57% |
| 8 | 2.84 to 3.23 | 0.42 | 0.64 | 0.981 | Zn 57% |
| 9 | 2.99 to 3.39 | 0.43 | 0.58 | 0.979 | Zn 53% |
| 10 | 3.14 to 3.51 | 0.24 | 0.58 | 0.976 | Zn 52% |
| 11 | 3.41 to 3.65 | 0.40 | 0.44 | 0.974 | Zn 55% |
| 12 | 3.53 to 3.76 | 0.58 | 0.46 | 0.972 | Zn 54% |
| 13 | 3.68 to 3.92 | 0.72 | 0.39 | 0.970 | Zn 54% |
| 14 | 3.79 to 4.07 | 0.88 | 0.46 | 0.968 | Zn 53% |
| 15 | 3.94 to 4.24 | 0.96 | 0.42 | 0.965 | Zn 51% |
| 16 | 4.07 to 4.40 | 0.99 | 0.41 | 0.963 | Zn 47% |
| 17 | 4.24 to 4.52 | 1.01 | 0.34 | 0.960 | Zn 46% |
| 18 | 4.37 to 4.65 | 1.00 | 0.32 | 0.957 | Zn 47% |
| 19 | 4.52 to 4.81 | 0.88 | 0.28 | 0.955 | O 50% |
| 20 | 4.68 to 4.95 | 0.87 | 0.29 | 0.952 | O 52% |
| 21 | 4.82 to 5.10 | 0.88 | 0.25 | 0.949 | O 51% |
| 22 | 4.93 to 5.17 | 0.85 | 0.27 | 0.947 | O 51% |
| 23 | 5.11 to 5.36 | 0.99 | 0.22 | 0.944 | O 50% |
| 24 | 5.16 to 5.49 | 1.09 | 0.21 | 0.941 | O 50% |
| 25 | 5.35 to 5.61 | 1.04 | 0.20 | 0.938 | O 54% |
| 26 | 5.45 to 5.77 | 1.12 | 0.25 | 0.935 | O 51% |
| 27 | 5.62 to 5.91 | 1.06 | 0.23 | 0.932 | O 53% |
| 28 | 5.73 to 6.03 | 1.12 | 0.25 | 0.929 | O 52% |
| 29 | 5.88 to 6.16 | 1.03 | 0.18 | 0.926 | O 54% |
| 30 | 6.05 to 6.33 | 1.01 | 0.17 | 0.922 | O 54% |
| 31 | 6.20 to 6.46 | 0.94 | 0.18 | 0.919 | O 52% |
| 32 | 6.37 to 6.69 | 0.74 | 0.23 | 0.913 | O 60% |
| 33 | 6.68 to 6.94 | 0.80 | 0.16 | 0.907 | O 68% |
| 34 | 6.89 to 7.08 | 0.91 | 0.20 | 0.902 | O 70% |
| 35 | 7.17 to 7.63 | 0.81 | 0.17 | 0.891 | O 68% |
| 36 | 7.50 to 7.87 | 0.69 | 0.13 | 0.883 | O 71% |
| 37 | 7.77 to 8.22 | 0.68 | 0.16 | 0.874 | O 71% |
| 38 | 7.98 to 8.44 | 0.83 | 0.17 | 0.868 | O 69% |
| 39 | 8.30 to 8.62 | 0.83 | 0.10 | 0.860 | O 71% |
| 40 | 8.72 to 9.06 | 0.50 | 0.21 | 0.847 | O 74% |
| 41 | 9.05 to 9.26 | 0.50 | 0.19 | 0.839 | O 76% |
| 42 | 9.21 to 9.45 | 0.40 | 0.23 | 0.834 | O 75% |
| 43 | 9.32 to 9.61 | 0.22 | 0.31 | 0.829 | O 73% |
| 44 | 9.47 to 9.84 | 0.28 | 0.28 | 0.822 | O 76% |
| 45 | 9.84 to 10.01 | 0.83 | 0.13 | 0.814 | O 76% |
| 46 | 9.98 to 10.26 | 0.81 | 0.15 | 0.808 | O 75% |
| 47 | 10.23 to 10.62 | 0.85 | 0.11 | 0.798 | O 71% |
| 48 | 10.65 to 10.98 | 0.91 | 0.08 | 0.784 | O 67% |
| 49 | 10.91 to 11.28 | 0.75 | 0.16 | 0.774 | O 72% |
| 50 | 11.14 to 11.50 | 0.79 | 0.21 | 0.765 | O 77% |
| 51 | 11.40 to 11.81 | 0.36 | 0.37 | 0.756 | O 78% |
| 52 | 11.69 to 11.91 | 0.56 | 0.19 | 0.748 | O 80% |
| 53 | 11.87 to 12.12 | 0.39 | 0.16 | 0.742 | O 80% |
| 54 | 12.04 to 12.33 | 0.45 | 0.15 | 0.735 | O 81% |
| 55 | 12.46 to 12.75 | 0.57 | 0.06 | 0.720 | O 85% |
| 56 | 12.92 to 13.21 | 0.66 | 0.06 | 0.704 | O 84% |
| 57 | 13.17 to 13.45 | 0.60 | 0.09 | 0.693 | O 87% |
| 58 | 13.38 to 13.60 | 0.50 | 0.06 | 0.688 | O 86% |
| 59 | 13.63 to 13.86 | 0.67 | 0.07 | 0.678 | O 86% |
| 60 | 13.85 to 14.22 | 0.56 | 0.05 | 0.668 | O 85% |
| 61 | 14.26 to 14.59 | 0.52 | 0.07 | 0.654 | O 83% |
| 62 | 14.54 to 14.86 | 0.59 | 0.07 | 0.643 | O 86% |
| 63 | 14.88 to 15.05 | 0.45 | 0.07 | 0.633 | O 82% |
| 64 | 15.11 to 15.40 | 0.44 | 0.09 | 0.624 | O 83% |
| 65 | 15.28 to 15.53 | 0.24 | 0.10 | 0.616 | O 80% |
| 66 | 15.64 to 15.87 | 0.25 | 0.09 | 0.604 | O 80% |
| 67 | 15.79 to 16.06 | 0.17 | 0.12 | 0.599 | O 76% |
| 68 | 16.05 to 16.33 | 0.25 | 0.11 | 0.589 | O 73% |
| 69 | 16.24 to 16.46 | 0.24 | 0.09 | 0.581 | O 76% |
| 70 | 16.59 to 17.05 | 0.32 | 0.04 | 0.564 | O 73% |
| 71 | 16.90 to 17.30 | 0.33 | 0.05 | 0.555 | O 71% |
| 72 | 17.21 to 17.45 | 0.41 | 0.07 | 0.547 | O 73% |
| 73 | 17.39 to 17.77 | 0.38 | 0.04 | 0.539 | O 75% |
| 74 | 17.76 to 18.12 | 0.43 | 0.03 | 0.525 | O 73% |
| 75 | 18.25 to 18.42 | 0.39 | 0.04 | 0.511 | O 74% |
| 76 | 18.38 to 18.62 | 0.40 | 0.05 | 0.506 | O 74% |
| 77 | 18.46 to 18.88 | 0.40 | 0.05 | 0.500 | O 73% |
| 78 | 18.81 to 19.15 | 0.41 | 0.06 | 0.489 | O 73% |
| 79 | 19.09 to 19.38 | 0.34 | 0.06 | 0.479 | O 73% |
| 80 | 19.39 to 19.75 | 0.46 | 0.06 | 0.469 | O 78% |
| 81 | 19.94 to 20.10 | 0.32 | 0.02 | 0.453 | O 82% |
| 82 | 20.11 to 20.52 | 0.39 | 0.03 | 0.444 | O 78% |
| 83 | 20.86 to 21.06 | 0.33 | 0.02 | 0.422 | O 70% |
| 84 | 21.17 to 21.38 | 0.47 | 0.01 | 0.413 | O 73% |
| 85 | 25.74 to 26.13 | 0.64 | 0.02 | 0.280 | B 51% |
| 86 | 26.19 to 26.40 | 0.60 | 0.04 | 0.272 | O 47% |
| 87 | 26.45 to 26.74 | 0.46 | 0.05 | 0.265 | O 63% |
| 88 | 26.94 to 27.20 | 0.68 | 0.04 | 0.254 | O 60% |
| 89 | 27.65 to 27.95 | 0.54 | 0.01 | 0.238 | O 57% |
| 90 | 27.95 to 28.59 | 0.57 | 0.03 | 0.229 | O 61% |
| 91 | 28.92 to 29.02 | 0.50 | 0.01 | 0.213 | O 64% |
| 92 | 29.05 to 29.35 | 0.49 | 0.02 | 0.209 | O 53% |
| 93 | 29.74 to 29.98 | 0.45 | 0.04 | 0.196 | O 68% |
| 94 | 30.21 to 30.43 | 0.39 | 0.07 | 0.188 | O 71% |
| 95 | 30.50 to 30.90 | 0.42 | 0.05 | 0.180 | O 72% |
| 96 | 30.80 to 31.04 | 0.39 | 0.05 | 0.176 | O 73% |
| 97 | 30.97 to 31.36 | 0.39 | 0.04 | 0.173 | O 70% |
| 98 | 31.21 to 31.54 | 0.41 | 0.02 | 0.169 | O 64% |
| 99 | 31.71 to 32.14 | 0.46 | 0.04 | 0.160 | O 62% |
| 100 | 32.11 to 32.55 | 0.46 | 0.05 | 0.154 | O 61% |
| 101 | 32.30 to 32.64 | 0.41 | 0.03 | 0.151 | O 61% |
| 102 | 32.49 to 33.30 | 0.28 | 0.08 | 0.146 | O 63% |
| 103 | 32.91 to 33.64 | 0.29 | 0.06 | 0.139 | O 60% |
| 104 | 33.62 to 33.95 | 0.24 | 0.09 | 0.133 | O 59% |
| 105 | 33.83 to 34.17 | 0.33 | 0.06 | 0.129 | O 58% |
| 106 | 34.04 to 34.47 | 0.30 | 0.06 | 0.126 | O 61% |
| 107 | 34.28 to 34.69 | 0.26 | 0.04 | 0.123 | O 60% |
| 108 | 34.61 to 35.13 | 0.32 | 0.04 | 0.119 | O 61% |
| 109 | 34.99 to 35.47 | 0.29 | 0.06 | 0.114 | O 66% |
| 110 | 35.36 to 35.82 | 0.20 | 0.07 | 0.110 | O 60% |
| 111 | 35.53 to 36.45 | 0.28 | 0.08 | 0.105 | O 61% |
| 112 | 36.46 to 36.91 | 0.35 | 0.04 | 0.098 | O 62% |
| 113 | 36.94 to 38.19 | 0.33 | 0.04 | 0.089 | O 60% |
| 114 | 38.95 to 39.98 | 0.61 | 0.03 | 0.075 | O 65% |

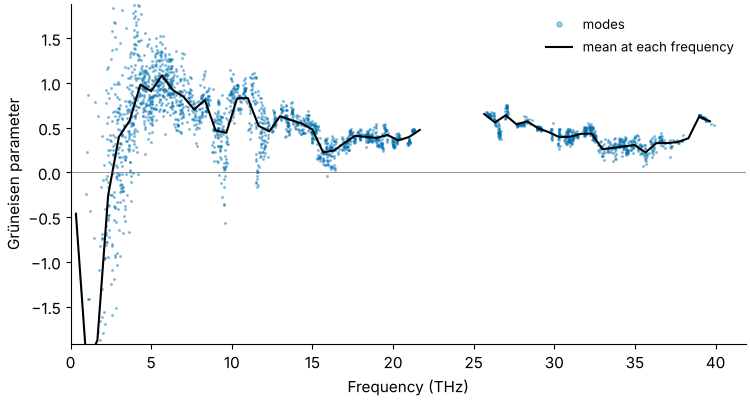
The volume Grüneisen parameters of 2,500 modes of S7 picked at random from the mesh, of which 26 lie outside the plot. A positive one softens as the crystal swells. Modes with a negative one hold 8.4% of the heat capacity at 300 K.

#### Expansion to first order

Warming at a fixed cell builds up a thermal pressure, positive in compression, whose slope with temperature is Σ c·γᵢ/V over the modes, where c is a mode's heat capacity. Letting the cell yield turns that into α = S·Σ c·γ/V. At 300 K, Cv = 1.8656 k per atom and V = 10.928 Å³ per atom, so Cv/V = 2.3571 MPa/K.

| Direction | γ, weighted by heat capacity | Thermal pressure's slope (MPa/K) | α (10⁻⁶/K) |
| --- | --- | --- | --- |
| xx | 0.696 | 1.640 | 14.76 |
| yy | 0.591 | 1.393 | 3.71 |
| zz | 0.288 | 0.679 | −2.93 |
| yz | 0.182 | 0.429 | 13.50 |
| xz | −0.147 | −0.346 | −11.15 |
| xy | 0.134 | 0.316 | 8.43 |

The first three add up to a volume coefficient of 15.5×10⁻⁶/K, and the shears are engineering strains. The tensor's principal values are −9.2, 7.9, 16.8×10⁻⁶/K. Zero-point motion alone swells the static cell by 0.73% in volume. The heat capacity at constant pressure adds T·V·α·C·α, which is 0.0094 k per atom at 300 K.

| T (K) | γ = αBV/Cv | α along a (10⁻⁶/K) | along b | along c | α volume | Volume over the static one (%) | Cp (J/(K mol of atoms)) |
| --- | --- | --- | --- | --- | --- | --- | --- |
| 30 | −0.213 | 1.65 | −0.97 | −0.09 | −0.33 | 0.726 | 0.876 |
| 40 | 0.131 | 2.96 | −1.09 | 0.10 | 0.38 | 0.726 | 1.641 |
| 50 | 0.324 | 4.26 | −1.01 | 0.35 | 1.42 | 0.727 | 2.474 |
| 75 | 0.529 | 6.97 | −0.49 | 0.94 | 4.23 | 0.734 | 4.495 |
| 100 | 0.590 | 8.96 | 0.07 | 1.33 | 6.61 | 0.748 | 6.298 |
| 125 | 0.606 | 10.43 | 0.54 | 1.60 | 8.51 | 0.767 | 7.906 |
| 150 | 0.605 | 11.54 | 0.93 | 1.82 | 10.05 | 0.790 | 9.351 |
| 200 | 0.591 | 13.09 | 1.53 | 2.24 | 12.41 | 0.846 | 11.831 |
| 250 | 0.576 | 14.09 | 1.97 | 2.64 | 14.17 | 0.913 | 13.879 |
| 300 | 0.563 | 14.77 | 2.31 | 3.02 | 15.54 | 0.988 | 15.590 |
| 350 | 0.552 | 15.25 | 2.59 | 3.37 | 16.64 | 1.068 | 17.020 |
| 400 | 0.544 | 15.60 | 2.82 | 3.67 | 17.52 | 1.154 | 18.211 |
| 450 | 0.537 | 15.87 | 3.01 | 3.93 | 18.24 | 1.243 | 19.200 |
| 500 | 0.532 | 16.08 | 3.17 | 4.14 | 18.82 | 1.336 | 20.023 |
| 600 | 0.525 | 16.37 | 3.41 | 4.48 | 19.69 | 1.529 | 21.285 |
| 700 | 0.520 | 16.56 | 3.58 | 4.72 | 20.29 | 1.729 | 22.181 |
| 800 | 0.516 | 16.69 | 3.70 | 4.89 | 20.72 | 1.934 | 22.835 |
| 900 | 0.514 | 16.78 | 3.79 | 5.01 | 21.03 | 2.143 | 23.327 |
| 1000 | 0.512 | 16.85 | 3.86 | 5.11 | 21.27 | 2.354 | 23.707 |

Under 30 K the mesh is too coarse for the few modes that count.

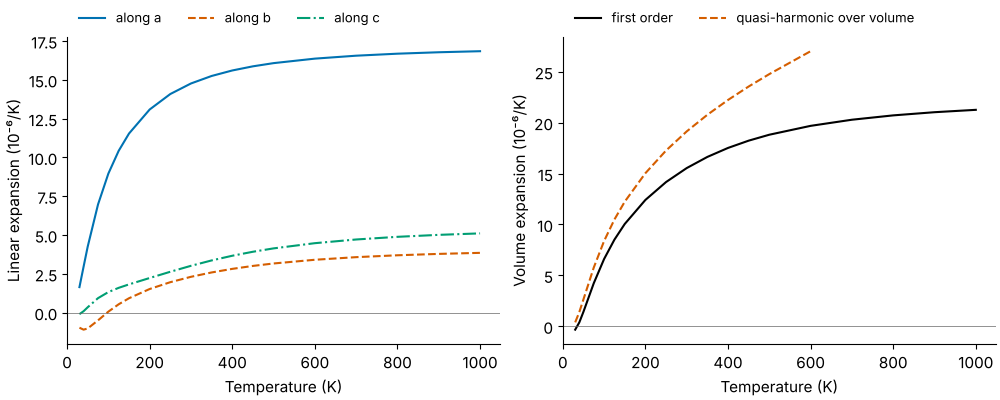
The coefficients of thermal expansion of S7, along the conventional cell's axes to first order (left) and of its volume (right). The quasi-harmonic curve ends where its least free energy leaves the volumes in the fit, or at 1,000 K.

#### The quasi-harmonic approximation over volume

At each of these volumes the cell's shape and the atoms were relaxed in the static potential, and the phonons were calculated again. Energies are in meV per atom, the static one being measured from the static minimum.

| Change (%) | Volume (Å³/atom) | Static energy | Static pressure (GPa) | Lowest mode (THz) | Mean (THz) | Phonons' free energy at 0 K | 300 K | 600 K | 900 K | In the fit |
| --- | --- | --- | --- | --- | --- | --- | --- | --- | --- | --- |
| −3.5 | 10.545 | 3.69 | 3.134 | 0.33 | 16.080 | 99.75 | 77.73 | 8.46 | −93.97 | yes |
| −2.0 | 10.709 | 1.19 | 1.763 | 0.38 | 15.986 | 99.17 | 76.99 | 7.36 | −95.51 | yes |
| −1.0 | 10.818 | 0.29 | 0.868 | 0.39 | 15.920 | 98.76 | 76.46 | 6.56 | −96.62 | yes |
| 0.0 | 10.928 | 0.00 | 0.000 | 0.40 | 15.851 | 98.33 | 75.89 | 5.68 | −97.85 | yes |
| 1.0 | 11.037 | 0.29 | −0.839 | 0.41 | 15.784 | 97.92 | 75.32 | 4.80 | −99.08 | yes |
| 2.0 | 11.146 | 1.13 | −1.635 | 0.40 | 15.715 | 97.49 | 74.67 | 3.76 | −100.55 | yes |
| 3.5 | 11.310 | 3.30 | −1.846 | 0.15i | 15.708 | 97.44 | 74.33 | 3.09 | −101.56 | no |
| 5.0 | 11.474 | 5.25 | −2.162 | 0.30 | 15.686 | 97.31 | 74.23 | 2.95 | −101.74 | no |
| 7.0 | 11.693 | 8.81 | −3.068 | 0.36 | 15.601 | 96.78 | 73.48 | 1.75 | −103.45 | no |
| 9.5 | 11.966 | 15.04 | −4.219 | 0.39 | 15.479 | 96.02 | 72.30 | −0.19 | −106.21 | no |

Modes that are imaginary or under 0.1 THz are left out of the sums, and take their entropy with them. So the fit uses the longest run of volumes round the static one in which a real lowest mode keeps a third of its frequency, the share that is left out changes by under 0.05%, the cell relaxed, and the results lie on smooth curves.

The static energy is fitted by a third-order Birch–Murnaghan curve, which gives the calculated pressures within 0.02 GPa, and the phonons' free energy by a parabola, which misses it at 300 K by at most 0.017 meV per atom. Their sum F is least at the equilibrium volume. There B = V·∂²F/∂V², α = (∂s/∂V)/B with s the entropy, and Cp = Cv + T·V·B·α².

| T (K) | Volume (Å³/atom) | B (GPa) | α volume (10⁻⁶/K) | The same to first order | Cp (J/(K mol of atoms)) |
| --- | --- | --- | --- | --- | --- |
| 0 | 11.0090 | 82.5 | 0.0 | 0.0 | 0.000 |
| 50 | 11.0093 | 82.4 | 2.6 | 1.4 | 2.497 |
| 75 | 11.0105 | 82.1 | 5.8 | 4.2 | 4.525 |
| 100 | 11.0125 | 81.8 | 8.4 | 6.6 | 6.328 |
| 125 | 11.0150 | 81.5 | 10.5 | 8.5 | 7.935 |
| 150 | 11.0182 | 81.1 | 12.2 | 10.1 | 9.378 |
| 200 | 11.0257 | 80.4 | 15.0 | 12.4 | 11.855 |
| 250 | 11.0347 | 79.5 | 17.3 | 14.2 | 13.902 |
| 300 | 11.0448 | 78.6 | 19.1 | 15.5 | 15.613 |
| 350 | 11.0557 | 77.7 | 20.8 | 16.6 | 17.043 |
| 400 | 11.0676 | 76.8 | 22.2 | 17.5 | 18.236 |
| 450 | 11.0804 | 75.8 | 23.6 | 18.2 | 19.229 |
| 500 | 11.0938 | 74.8 | 24.8 | 18.8 | 20.057 |
| 600 | 11.1226 | 72.8 | 27.0 | 19.7 | 21.333 |

By 700 K the least free energy has left the volumes in the fit, and no value is given.

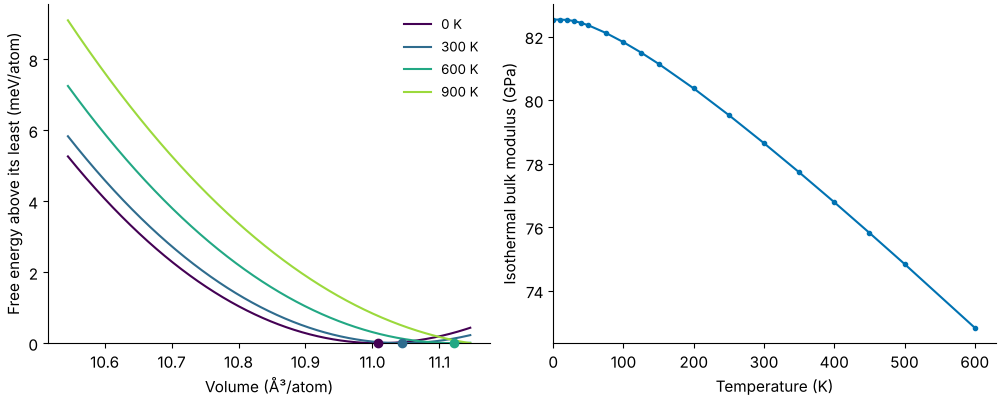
The fitted quasi-harmonic free energy of S7 against volume, each curve measured from its own lowest value, with a dot on each minimum that lies inside the range (left). The bulk modulus is the curvature at the minimum (right).

#### Error bars

The first-order calculation was repeated with a supercell of 1748 atoms, a mesh of 6×6×4 and strains of ±1.0%. Its lowest mode is 0.51 THz. At 300 K the two runs give the following.

| Run | α along a (10⁻⁶/K) | along b | along c | α volume | γ = αBV/Cv | Static B (GPa) | Cp (J/(K mol of atoms)) | Entropy (J/(K mol of atoms)) |
| --- | --- | --- | --- | --- | --- | --- | --- | --- |
| Main | 14.77 | 2.31 | 3.02 | 15.54 | 0.56 | 85.33 | 15.59 | 15.76 |
| Repeated | 13.16 | 3.18 | 3.01 | 15.14 | 0.55 | 85.28 | 15.58 | 15.76 |

The fit over volume was repeated without an outer volume.

| Fit | B (GPa) | α volume (10⁻⁶/K) |
| --- | --- | --- |
| All volumes | 78.64 | 19.15 |
| Without the smallest | 77.70 | 19.70 |

| Value | Source | Arithmetic | Change |
| --- | --- | --- | --- |
| Volume expansion, first order (10⁻⁶/K) | supercell, mesh and strain | 15.14 − 15.54 | −0.40 |
| Volume expansion, first order (10⁻⁶/K) | the two theories | 19.15 − 15.54 | 3.61 |
| Volume expansion, quasi-harmonic over volume (10⁻⁶/K) | the two theories | 15.54 − 19.15 | −3.61 |
| Volume expansion, quasi-harmonic over volume (10⁻⁶/K) | the fit's range | 19.70 − 19.15 | 0.55 |
| Grüneisen parameter, αBV/Cv | supercell, mesh and strain | 0.55 − 0.56 | −0.01 |
| Grüneisen parameter, αBV/Cv | the two theories | 3.61 × 0.0362, which is BV/Cv in 10⁶ K | 0.13 |
| Cp (J/(K mol of atoms)) | supercell, mesh and strain | 15.58 − 15.59 | −0.01 |
| Cp (J/(K mol of atoms)) | the expansion's bar | 2 × 3.63/33.86 × 0.08, which is Cp − Cv; 33.86 is the sum of the principal expansions without their signs | 0.02 |
| Vibrational entropy (J/(K mol of atoms)) | supercell, mesh and strain | 15.76 − 15.76 | 0.00 |
| Static bulk modulus (GPa) | supercell, mesh and strain | 85.28 − 85.33 | −0.05 |
| Bulk modulus, quasi-harmonic over volume (GPa) | the fit's range | 77.70 − 78.64 | −0.94 |

A value's bar is the root of the sum of the squares of its changes, and at least one in the last place that is printed.

### The polymorph's values

| At 300 K | Value | Error bar | The bar covers |
| --- | --- | --- | --- |
| Volume expansion, first order (10⁻⁶/K) | 15.5 | ±3.6 | supercell, mesh and strain; the two theories |
| Volume expansion, quasi-harmonic over volume (10⁻⁶/K) | 19.1 | ±3.7 | the two theories; the fit's range |
| Grüneisen parameter, αBV/Cv | 0.56 | ±0.13 | supercell, mesh and strain; the two theories |
| Cp (J/(K mol of atoms)) | 15.59 | ±0.02 | supercell, mesh and strain; the expansion's bar |
| Vibrational entropy (J/(K mol of atoms)) | 15.76 | ±0.01 | supercell, mesh and strain |
| Static bulk modulus (GPa) | 85.3 | ±0.1 | supercell, mesh and strain |
| Bulk modulus, quasi-harmonic over volume (GPa) | 78.6 | ±0.9 | the fit's range |
| Cp (J/(g K)) | 0.602 | ±0.001 | supercell, mesh and strain; the expansion's bar |
| Debye temperature of the hot limit, from the mean square frequency (K) | 1193 | not calculated | nothing |

The linear expansion of S7 at 300 K, to first order and in 10⁻⁶/K, is:

| Run | Along a | Along b | Along c | Least principal value | Middle | Greatest |
| --- | --- | --- | --- | --- | --- | --- |
| Main | 14.8 | 2.3 | 3.0 | −9.2 | 7.9 | 16.8 |
| Repeated with other settings | 13.2 | 3.2 | 3.0 | −8.1 | 8.1 | 15.1 |

As a test, six supercells were drawn from the harmonic phonons' own distribution of displacements, with zero-point motion. This is the rms force that the harmonic constants miss in them, as a share of the whole, at the first of 100, 300 and 600 K where it passes 40%. The test's supercell is smaller than the phonons', and has harmonic constants of its own. A large share need not shift an element's mean frequency much.

| T (K) | All atoms of S7 | B | O | P | Zn |
| --- | --- | --- | --- | --- | --- |
| 600 | 30% | 26% | 31% | 24% | 49% |

No bar covers anharmonicity beyond the quasi-harmonic level or the functional's error. For Zn in S7 49% of the rms force isn't harmonic at 600 K, so that element's motion is rough from there. No separate long-range electric term is added to the phonons, so the splitting of longitudinal from transverse optical modes is missing at Γ and rough near it. Values above room temperature assume that the phase survives.

## Thermal conductivity of the lattice of polymorph S7

The phonons here are calculated in the learned interatomic potential that was used for the structure search.

Phonons carry heat in two ways. Each mode travels as a particle until it is scattered, which gives κ = Σ c·v·v·τ/V from its heat capacity c, group velocity v and lifetime τ. Where branches lie closer together than their widths, heat also passes between them like a wave. That second part, the coherence, comes from the terms of the Green–Kubo formula that join two different branches at one wave vector, each weighted by a Lorentzian of their difference in frequency with the sum of their widths. It is negligible in simple crystals, but its share grows with temperature, and it can dominate in large or soft cells. Both need the modes' widths, and so the cubic part of the energy.

### Polymorph S7

The structure (38 atoms in the primitive cell) is at rest in the potential, and its harmonic constants come from a supercell of 3496 atoms.

#### How anharmonic it is

Six supercells were drawn at each temperature from the harmonic phonons' own distribution of displacements, with zero-point motion and without modes under 0.3 THz. The measure is the rms of the force that the harmonic constants miss, over the rms of the whole force. The test's supercell is smaller than the phonons', and has harmonic constants of its own. Perturbation theory is taken here to be rough where that passes 0.4.

| T (K) | All atoms | B | O | P | Zn |
| --- | --- | --- | --- | --- | --- |
| 100 | 0.181 | 0.219 | 0.181 | 0.169 | 0.252 |
| 300 | 0.215 | 0.262 | 0.216 | 0.193 | 0.313 |
| 600 | 0.299 | 0.265 | 0.308 | 0.245 | 0.485 |

#### Third-order force constants

Each atom of the primitive cell was moved by ±0.03 Å along each axis, together with each atom within 4.82 Å of it, in a supercell of 152 atoms. That took 60,480 supercells. From the force F on a third atom, Φ = −[F(+,+) − F(+,−) − F(−,+) + F(−,−)]/(4h²), where h is the step. The constants were kept for the 36,236 ordered sets of three atoms, the first in the primitive cell, that all lie within that range of one another. They should not depend on the order of the three, and averaging over the orders changed them by 0.29%. They should also sum to zero over any one atom, since moving the whole crystal costs nothing. The cut-off breaks that rule slightly, and restoring it changed them by 0.48%.

#### Widths

A mode decays into two others, or merges with one, at a rate given by the golden rule, and its width is that rate over 2π. The sum runs over a mesh of 120 wave vectors, of which 62 are distinct, with tetrahedra for the conservation of energy. Natural isotopes add a width that doesn't depend on temperature. Widths here are full widths in THz, and a lifetime is τ = 1/(2π × width). These are the optical modes at Γ. The rule fails for a mode that is wider than its frequency, and overstates the isotopes' width in a flat branch. No separate long-range electric term is added to the phonons, so the splitting of longitudinal from transverse optical modes is missing at Γ and rough near it.

| Mode | THz | Width at 100 K | 300 K | 600 K | From isotopes | Lifetime at 300 K (ps) |
| --- | --- | --- | --- | --- | --- | --- |
| 4 | 1.96 | 0.0283 | 0.1144 | 0.2394 | 0.0004 | 1.39 |
| 5 | 2.55 | 0.0274 | 0.1097 | 0.2284 | 0.0009 | 1.44 |
| 6 | 2.69 | 0.0147 | 0.0630 | 0.1327 | 0.0009 | 2.49 |
| 7 | 2.75 | 0.0289 | 0.1157 | 0.2410 | 0.0016 | 1.36 |
| 8 | 2.92 | 0.0129 | 0.0538 | 0.1133 | 0.0008 | 2.91 |
| 9 | 3.26 | 0.0175 | 0.0719 | 0.1513 | 0.0007 | 2.19 |
| 10 | 3.36 | 0.0187 | 0.0769 | 0.1622 | 0.0032 | 1.99 |
| 11 | 3.51 | 0.0294 | 0.1231 | 0.2588 | 0.0029 | 1.26 |
| 12 | 3.66 | 0.0320 | 0.1203 | 0.2506 | 0.0025 | 1.30 |
| 13 | 3.73 | 0.0212 | 0.0946 | 0.2010 | 0.0013 | 1.66 |
| 14 | 3.92 | 0.0185 | 0.0838 | 0.1789 | 0.0033 | 1.83 |
| 15 | 4.14 | 0.0199 | 0.0842 | 0.1776 | 0.0013 | 1.86 |
| 16 | 4.18 | 0.0349 | 0.1310 | 0.2725 | 0.0013 | 1.20 |
| 17 | 4.38 | 0.0239 | 0.0977 | 0.2065 | 0.0041 | 1.56 |
| 18 | 4.48 | 0.0294 | 0.1156 | 0.2430 | 0.0023 | 1.35 |
| 19 | 4.73 | 0.0361 | 0.1351 | 0.2811 | 0.0010 | 1.17 |
| 20 | 4.95 | 0.0357 | 0.1411 | 0.2986 | 0.0020 | 1.11 |
| 21 | 5.02 | 0.0284 | 0.1125 | 0.2380 | 0.0016 | 1.39 |
| 22 | 5.09 | 0.0704 | 0.2423 | 0.5011 | 0.0024 | 0.650 |
| 23 | 5.31 | 0.0447 | 0.1629 | 0.3402 | 0.0020 | 0.966 |
| 24 | 5.37 | 0.0406 | 0.1454 | 0.3031 | 0.0028 | 1.07 |
| 25 | 5.43 | 0.0490 | 0.1746 | 0.3622 | 0.0009 | 0.907 |
| 26 | 5.53 | 0.0389 | 0.1513 | 0.3186 | 0.0036 | 1.03 |
| 27 | 5.80 | 0.0693 | 0.2519 | 0.5261 | 0.0020 | 0.627 |
| 28 | 5.87 | 0.0478 | 0.1816 | 0.3807 | 0.0033 | 0.861 |
| 29 | 5.95 | 0.0390 | 0.1466 | 0.3085 | 0.0008 | 1.08 |
| 30 | 6.07 | 0.0411 | 0.1626 | 0.3425 | 0.0016 | 0.970 |
| 31 | 6.25 | 0.0618 | 0.2284 | 0.4785 | 0.0140 | 0.657 |
| 32 | 6.44 | 0.0508 | 0.1813 | 0.3793 | 0.0001 | 0.877 |
| 33 | 6.74 | 0.0462 | 0.1802 | 0.3814 | 0.0008 | 0.879 |
| 34 | 7.02 | 0.0399 | 0.1452 | 0.3067 | 0.0025 | 1.08 |
| 35 | 7.16 | 0.0547 | 0.1931 | 0.4051 | 0.0000 | 0.824 |
| 36 | 7.58 | 0.0807 | 0.2766 | 0.5787 | 0.0003 | 0.575 |
| 37 | 8.03 | 0.1237 | 0.3939 | 0.8143 | 0.0010 | 0.403 |
| 38 | 8.43 | 0.1085 | 0.3228 | 0.6601 | 0.0013 | 0.491 |
| 39 | 8.55 | 0.0973 | 0.3035 | 0.6285 | 0.0020 | 0.521 |
| 40 | 8.90 | 0.0808 | 0.2379 | 0.4894 | 0.0009 | 0.667 |
| 41 | 9.14 | 0.1016 | 0.2878 | 0.5874 | 0.0034 | 0.546 |
| 42 | 9.24 | 0.0870 | 0.2654 | 0.5471 | 0.0003 | 0.599 |
| 43 | 9.33 | 0.1366 | 0.4101 | 0.8395 | 0.0022 | 0.386 |
| 44 | 9.70 | 0.0665 | 0.1996 | 0.4117 | 0.0015 | 0.791 |
| 45 | 9.85 | 0.1257 | 0.3530 | 0.7204 | 0.0000 | 0.451 |
| 46 | 9.98 | 0.1474 | 0.4130 | 0.8437 | 0.0005 | 0.385 |
| 47 | 10.32 | 0.1118 | 0.3057 | 0.6201 | 0.0020 | 0.517 |
| 48 | 10.81 | 0.1539 | 0.4120 | 0.8333 | 0.0020 | 0.385 |
| 49 | 11.25 | 0.1439 | 0.3704 | 0.7443 | 0.0010 | 0.428 |
| 50 | 11.42 | 0.1503 | 0.3840 | 0.7713 | 0.0087 | 0.405 |
| 51 | 11.76 | 0.1022 | 0.2836 | 0.5813 | 0.0017 | 0.558 |
| 52 | 11.78 | 0.1501 | 0.4050 | 0.8317 | 0.0018 | 0.391 |
| 53 | 12.11 | 0.0786 | 0.2065 | 0.4178 | 0.0005 | 0.769 |
| 54 | 12.21 | 0.1053 | 0.2716 | 0.5550 | 0.0035 | 0.579 |
| 55 | 12.53 | 0.1013 | 0.2701 | 0.5544 | 0.0012 | 0.587 |
| 56 | 13.15 | 0.0640 | 0.1747 | 0.3601 | 0.0018 | 0.902 |
| 57 | 13.31 | 0.0989 | 0.2577 | 0.5203 | 0.0030 | 0.610 |
| 58 | 13.45 | 0.0779 | 0.2174 | 0.4507 | 0.0027 | 0.723 |
| 59 | 13.76 | 0.0919 | 0.2198 | 0.4393 | 0.0023 | 0.717 |
| 60 | 13.88 | 0.1181 | 0.2862 | 0.5714 | 0.0001 | 0.556 |
| 61 | 14.37 | 0.1158 | 0.2813 | 0.5661 | 0.0044 | 0.557 |
| 62 | 14.87 | 0.0902 | 0.2172 | 0.4421 | 0.0000 | 0.733 |
| 63 | 14.89 | 0.1145 | 0.2713 | 0.5504 | 0.0000 | 0.587 |
| 64 | 15.11 | 0.1162 | 0.2824 | 0.5772 | 0.0001 | 0.564 |
| 65 | 15.49 | 0.0864 | 0.2133 | 0.4371 | 0.0042 | 0.732 |
| 66 | 15.82 | 0.1116 | 0.2435 | 0.4804 | 0.0019 | 0.649 |
| 67 | 15.86 | 0.1202 | 0.2747 | 0.5491 | 0.0037 | 0.572 |
| 68 | 16.06 | 0.0651 | 0.1482 | 0.2978 | 0.0000 | 1.07 |
| 69 | 16.31 | 0.0906 | 0.2056 | 0.4075 | 0.0014 | 0.769 |
| 70 | 16.52 | 0.0989 | 0.2149 | 0.4267 | 0.0000 | 0.741 |
| 71 | 17.04 | 0.0985 | 0.2154 | 0.4280 | 0.0009 | 0.736 |
| 72 | 17.24 | 0.0678 | 0.1485 | 0.2980 | 0.0031 | 1.05 |
| 73 | 17.50 | 0.0814 | 0.1665 | 0.3259 | 0.0050 | 0.928 |
| 74 | 18.00 | 0.2068 | 0.3651 | 0.6800 | 0.0047 | 0.430 |
| 75 | 18.34 | 0.1201 | 0.2344 | 0.4535 | 0.0089 | 0.654 |
| 76 | 18.46 | 0.1227 | 0.2389 | 0.4653 | 0.0062 | 0.650 |
| 77 | 18.56 | 0.0798 | 0.1676 | 0.3335 | 0.0031 | 0.932 |
| 78 | 18.78 | 0.1334 | 0.2529 | 0.4861 | 0.0010 | 0.627 |
| 79 | 19.13 | 0.1395 | 0.2655 | 0.5081 | 0.0008 | 0.598 |
| 80 | 19.48 | 0.2016 | 0.3480 | 0.6450 | 0.0071 | 0.448 |
| 81 | 19.96 | 0.1266 | 0.2411 | 0.4629 | 0.0082 | 0.638 |
| 82 | 20.21 | 0.2307 | 0.4150 | 0.7948 | 0.0067 | 0.377 |
| 83 | 20.96 | 0.1754 | 0.3273 | 0.6295 | 0.0066 | 0.477 |
| 84 | 21.28 | 0.1201 | 0.2641 | 0.5292 | 0.0139 | 0.573 |
| 85 | 25.75 | 0.1309 | 0.2897 | 0.5820 | 0.0043 | 0.541 |
| 86 | 26.18 | 0.0971 | 0.2132 | 0.4234 | 0.0000 | 0.747 |
| 87 | 26.59 | 0.0725 | 0.1424 | 0.2774 | 0.1039 | 0.646 |
| 88 | 26.97 | 0.0969 | 0.2246 | 0.4543 | 0.2045 | 0.371 |
| 89 | 27.67 | 0.0896 | 0.1811 | 0.3552 | 0.0822 | 0.604 |
| 90 | 28.10 | 0.0767 | 0.1586 | 0.3116 | 0.0714 | 0.692 |
| 91 | 28.93 | 0.1307 | 0.2427 | 0.4521 | 0.1158 | 0.444 |
| 92 | 29.04 | 0.1764 | 0.3823 | 0.7419 | 0.0051 | 0.411 |
| 93 | 29.73 | 0.1138 | 0.2317 | 0.4391 | 0.0000 | 0.687 |
| 94 | 30.22 | 0.0882 | 0.1901 | 0.3687 | 0.0020 | 0.829 |
| 95 | 30.45 | 0.1073 | 0.1966 | 0.3636 | 0.0000 | 0.810 |
| 96 | 30.79 | 0.1512 | 0.2666 | 0.4819 | 0.0157 | 0.564 |
| 97 | 30.99 | 0.1287 | 0.2188 | 0.3941 | 0.0220 | 0.661 |
| 98 | 31.45 | 0.1270 | 0.2218 | 0.3993 | 0.0264 | 0.641 |
| 99 | 31.95 | 0.2150 | 0.3571 | 0.6329 | 0.0293 | 0.412 |
| 100 | 32.17 | 0.1664 | 0.2759 | 0.4868 | 0.0054 | 0.566 |
| 101 | 32.30 | 0.1519 | 0.2663 | 0.4794 | 0.0162 | 0.563 |
| 102 | 32.45 | 0.2137 | 0.3744 | 0.6693 | 0.1267 | 0.318 |
| 103 | 33.06 | 0.1753 | 0.3321 | 0.6101 | 0.0061 | 0.471 |
| 104 | 33.69 | 0.1757 | 0.3329 | 0.6050 | 0.1194 | 0.352 |
| 105 | 34.09 | 0.1706 | 0.2945 | 0.5199 | 0.5668 | 0.185 |
| 106 | 34.29 | 0.1770 | 0.2996 | 0.5226 | 0.1328 | 0.368 |
| 107 | 34.42 | 0.1718 | 0.2817 | 0.4874 | 0.0687 | 0.454 |
| 108 | 34.60 | 0.1622 | 0.2757 | 0.4819 | 0.0336 | 0.515 |
| 109 | 35.24 | 0.1883 | 0.2861 | 0.4799 | 0.0333 | 0.498 |
| 110 | 35.37 | 0.1777 | 0.3177 | 0.5622 | 0.0037 | 0.495 |
| 111 | 35.47 | 0.3158 | 0.5765 | 1.0250 | 0.0099 | 0.271 |
| 112 | 36.54 | 0.1227 | 0.2014 | 0.3452 | 0.0222 | 0.712 |
| 113 | 36.88 | 0.1064 | 0.1775 | 0.3056 | 0.0000 | 0.897 |
| 114 | 39.01 | 0.1049 | 0.1528 | 0.2490 | 0.0758 | 0.696 |

Over the whole mesh at 300 K, with the branches numbered by frequency and the means weighted by heat capacity:

| Branch | Mean THz | Heat capacity (kJ/(m³ K)) | Mean speed (km/s) | Mean width (THz) | Particle conductivity (mW/(m K)) |
| --- | --- | --- | --- | --- | --- |
| 1 | 1.50 | 32.8 | 1.572 | 0.0527 | 178.0 |
| 2 | 1.76 | 32.7 | 1.625 | 0.0452 | 321.4 |
| 3 | 2.09 | 32.7 | 1.120 | 0.0592 | 112.3 |
| 4 | 2.32 | 32.9 | 0.829 | 0.0665 | 25.1 |
| 5 | 2.51 | 32.8 | 0.685 | 0.0663 | 15.5 |
| 6 | 2.68 | 32.7 | 0.663 | 0.0748 | 14.5 |
| 7 | 2.84 | 32.7 | 0.640 | 0.0788 | 12.2 |
| 8 | 3.02 | 32.6 | 0.656 | 0.0772 | 11.9 |
| 9 | 3.18 | 32.5 | 0.673 | 0.0758 | 13.1 |
| 10 | 3.36 | 32.5 | 0.608 | 0.0831 | 9.4 |
| 11 | 3.51 | 32.4 | 0.560 | 0.0841 | 9.2 |
| 12 | 3.66 | 32.3 | 0.549 | 0.0920 | 7.1 |
| 13 | 3.79 | 32.2 | 0.589 | 0.0938 | 8.0 |
| 14 | 3.94 | 32.2 | 0.626 | 0.1060 | 7.7 |
| 15 | 4.07 | 32.1 | 0.658 | 0.1066 | 9.3 |
| 16 | 4.22 | 32.0 | 0.650 | 0.1146 | 8.0 |
| 17 | 4.39 | 31.9 | 0.591 | 0.1162 | 6.9 |
| 18 | 4.52 | 31.8 | 0.527 | 0.1286 | 5.1 |
| 19 | 4.66 | 31.7 | 0.560 | 0.1202 | 5.4 |
| 20 | 4.81 | 31.7 | 0.499 | 0.1267 | 4.1 |
| 21 | 4.95 | 31.6 | 0.587 | 0.1360 | 5.0 |
| 22 | 5.07 | 31.5 | 0.539 | 0.1440 | 4.2 |
| 23 | 5.22 | 31.4 | 0.524 | 0.1498 | 4.1 |
| 24 | 5.34 | 31.3 | 0.577 | 0.1535 | 4.3 |
| 25 | 5.49 | 31.2 | 0.465 | 0.1675 | 2.6 |
| 26 | 5.62 | 31.1 | 0.499 | 0.1837 | 2.8 |
| 27 | 5.75 | 31.0 | 0.539 | 0.1936 | 3.1 |
| 28 | 5.89 | 30.9 | 0.553 | 0.1936 | 3.3 |
| 29 | 6.03 | 30.8 | 0.454 | 0.1946 | 2.2 |
| 30 | 6.19 | 30.7 | 0.480 | 0.1926 | 2.4 |
| 31 | 6.32 | 30.6 | 0.395 | 0.1878 | 1.7 |
| 32 | 6.54 | 30.4 | 0.484 | 0.1880 | 2.7 |
| 33 | 6.81 | 30.1 | 0.407 | 0.1934 | 1.7 |
| 34 | 6.99 | 30.0 | 0.287 | 0.2174 | 0.8 |
| 35 | 7.38 | 29.6 | 0.621 | 0.2467 | 3.1 |
| 36 | 7.67 | 29.4 | 0.529 | 0.2534 | 2.3 |
| 37 | 7.99 | 29.1 | 0.672 | 0.2893 | 3.0 |
| 38 | 8.22 | 28.8 | 0.590 | 0.3015 | 2.2 |
| 39 | 8.49 | 28.6 | 0.420 | 0.2816 | 1.2 |
| 40 | 8.91 | 28.2 | 0.483 | 0.2747 | 1.5 |
| 41 | 9.14 | 27.9 | 0.359 | 0.2569 | 0.9 |
| 42 | 9.32 | 27.7 | 0.456 | 0.2841 | 1.3 |
| 43 | 9.48 | 27.6 | 0.529 | 0.3272 | 1.7 |
| 44 | 9.67 | 27.3 | 0.475 | 0.3080 | 1.3 |
| 45 | 9.92 | 27.1 | 0.318 | 0.3563 | 0.6 |
| 46 | 10.10 | 26.9 | 0.382 | 0.3187 | 0.9 |
| 47 | 10.40 | 26.5 | 0.528 | 0.3107 | 1.7 |
| 48 | 10.80 | 26.1 | 0.392 | 0.4291 | 0.7 |
| 49 | 11.11 | 25.7 | 0.453 | 0.3675 | 1.0 |
| 50 | 11.36 | 25.4 | 0.533 | 0.3542 | 1.3 |
| 51 | 11.61 | 25.1 | 0.530 | 0.3265 | 1.6 |
| 52 | 11.83 | 24.9 | 0.360 | 0.3241 | 0.7 |
| 53 | 12.00 | 24.7 | 0.336 | 0.3083 | 0.6 |
| 54 | 12.20 | 24.4 | 0.344 | 0.3157 | 0.6 |
| 55 | 12.63 | 23.9 | 0.391 | 0.2562 | 0.9 |
| 56 | 13.06 | 23.4 | 0.377 | 0.1982 | 1.1 |
| 57 | 13.35 | 23.0 | 0.326 | 0.2381 | 0.7 |
| 58 | 13.49 | 22.9 | 0.249 | 0.2337 | 0.5 |
| 59 | 13.75 | 22.6 | 0.323 | 0.3019 | 0.5 |
| 60 | 14.03 | 22.2 | 0.479 | 0.2247 | 1.5 |
| 61 | 14.41 | 21.7 | 0.474 | 0.2692 | 1.2 |
| 62 | 14.70 | 21.4 | 0.400 | 0.2600 | 0.8 |
| 63 | 14.97 | 21.1 | 0.237 | 0.2534 | 0.3 |
| 64 | 15.21 | 20.8 | 0.336 | 0.2720 | 0.6 |
| 65 | 15.43 | 20.5 | 0.307 | 0.2594 | 0.5 |
| 66 | 15.75 | 20.1 | 0.366 | 0.2492 | 0.7 |
| 67 | 15.91 | 19.9 | 0.357 | 0.2457 | 0.7 |
| 68 | 16.18 | 19.6 | 0.386 | 0.2081 | 0.9 |
| 69 | 16.37 | 19.3 | 0.282 | 0.2132 | 0.5 |
| 70 | 16.86 | 18.7 | 0.648 | 0.1854 | 2.9 |
| 71 | 17.11 | 18.4 | 0.561 | 0.1863 | 2.1 |
| 72 | 17.33 | 18.2 | 0.389 | 0.2168 | 0.9 |
| 73 | 17.53 | 17.9 | 0.366 | 0.1888 | 0.9 |
| 74 | 17.95 | 17.4 | 0.408 | 0.2914 | 0.6 |
| 75 | 18.33 | 17.0 | 0.259 | 0.2249 | 0.3 |
| 76 | 18.46 | 16.8 | 0.324 | 0.2503 | 0.5 |
| 77 | 18.65 | 16.6 | 0.431 | 0.2390 | 0.9 |
| 78 | 18.97 | 16.2 | 0.354 | 0.2723 | 0.6 |
| 79 | 19.26 | 15.9 | 0.435 | 0.2869 | 0.8 |
| 80 | 19.54 | 15.6 | 0.485 | 0.3505 | 0.7 |
| 81 | 20.01 | 15.1 | 0.221 | 0.2810 | 0.2 |
| 82 | 20.30 | 14.8 | 0.473 | 0.3970 | 0.6 |
| 83 | 20.97 | 14.0 | 0.231 | 0.3009 | 0.2 |
| 84 | 21.26 | 13.7 | 0.253 | 0.3097 | 0.2 |
| 85 | 25.97 | 9.3 | 0.493 | 1.2190 | 0.1 |
| 86 | 26.28 | 9.0 | 0.284 | 1.1129 | 0.1 |
| 87 | 26.57 | 8.8 | 0.374 | 0.2679 | 0.3 |
| 88 | 27.03 | 8.5 | 0.327 | 0.4144 | 0.2 |
| 89 | 27.78 | 7.9 | 0.447 | 0.5225 | 0.2 |
| 90 | 28.19 | 7.6 | 0.762 | 0.3265 | 0.9 |
| 91 | 28.96 | 7.1 | 0.182 | 0.6874 | 0.0 |
| 92 | 29.13 | 7.0 | 0.320 | 1.1587 | 0.1 |
| 93 | 29.83 | 6.5 | 0.232 | 0.3036 | 0.1 |
| 94 | 30.29 | 6.2 | 0.264 | 0.2173 | 0.1 |
| 95 | 30.74 | 6.0 | 0.450 | 0.2304 | 0.4 |
| 96 | 30.92 | 5.9 | 0.301 | 0.3193 | 0.1 |
| 97 | 31.13 | 5.7 | 0.568 | 0.2664 | 0.5 |
| 98 | 31.38 | 5.6 | 0.392 | 0.2642 | 0.2 |
| 99 | 31.92 | 5.3 | 0.721 | 0.3360 | 0.5 |
| 100 | 32.27 | 5.1 | 0.486 | 0.2922 | 0.3 |
| 101 | 32.49 | 5.0 | 0.421 | 0.3983 | 0.2 |
| 102 | 32.81 | 4.9 | 1.151 | 0.3328 | 1.5 |
| 103 | 33.35 | 4.6 | 1.066 | 0.3457 | 1.0 |
| 104 | 33.76 | 4.4 | 0.485 | 0.4856 | 0.2 |
| 105 | 34.01 | 4.3 | 0.441 | 0.7605 | 0.1 |
| 106 | 34.27 | 4.2 | 0.561 | 0.3920 | 0.2 |
| 107 | 34.49 | 4.1 | 0.543 | 0.4106 | 0.2 |
| 108 | 34.84 | 4.0 | 0.755 | 0.3164 | 0.6 |
| 109 | 35.22 | 3.8 | 0.629 | 0.3141 | 0.3 |
| 110 | 35.59 | 3.7 | 0.647 | 0.4023 | 0.3 |
| 111 | 36.01 | 3.5 | 1.207 | 0.3343 | 1.2 |
| 112 | 36.66 | 3.3 | 0.758 | 0.2437 | 0.6 |
| 113 | 37.55 | 3.0 | 1.545 | 0.2428 | 2.3 |
| 114 | 39.21 | 2.5 | 1.050 | 0.2350 | 1.1 |

The heat capacity comes to 2.36 MJ/(m³ K), and the last column to 0.891 W/(m K). The mean mode moves at 0.53 km/s and has a width of 0.22 THz, against a mean spacing between branches of 39.98/114 = 0.35 THz. Weighted by the particle conductivity, the median speed is 2.43 km/s, the median lifetime 4.8 ps and the median mean free path 14 nm.

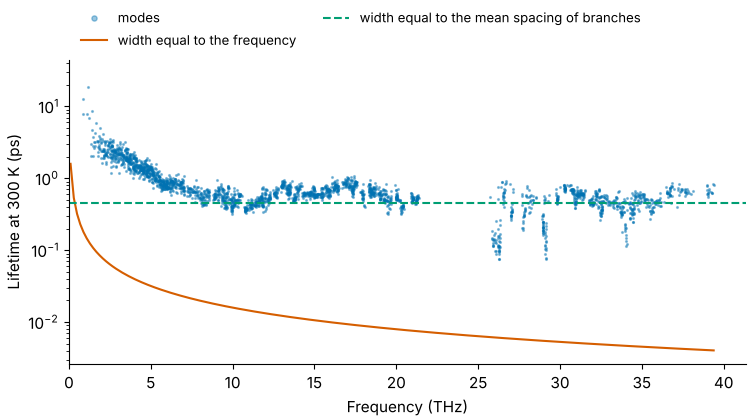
The lifetimes at 300 K of 2,500 modes of S7, picked at random from the mesh's distinct wave vectors. Modes below the dashed line overlap their neighbours, as do some above it where branches crowd. Below the solid line a mode would hardly oscillate, and none of those drawn lies there.

#### The conductivity

Conductivities are in W/(m K). x, y and z are the Cartesian axes in which the conventional cell's unit vectors are a = (−1.000, 0.000, 0.000), b = (0.282, −0.959, 0.000), c = (0.253, 0.435, 0.864).

| T (K) | xx | yy | zz | yz | xz | xy | Mean as particles | Mean between branches | Mean in total | Width ÷ frequency, capped at 100%, mean by heat capacity |
| --- | --- | --- | --- | --- | --- | --- | --- | --- | --- | --- |
| 50 | 10.279 | 7.468 | 7.503 | 1.746 | −0.010 | 0.143 | 8.396 | 0.021 | 8.417 | 0.2% |
| 100 | 3.733 | 2.839 | 2.828 | 0.478 | 0.093 | 0.085 | 3.015 | 0.118 | 3.133 | 0.8% |
| 150 | 2.410 | 1.908 | 1.910 | 0.265 | 0.096 | 0.062 | 1.847 | 0.229 | 2.076 | 1.3% |
| 200 | 1.890 | 1.553 | 1.571 | 0.182 | 0.101 | 0.052 | 1.345 | 0.326 | 1.671 | 1.7% |
| 300 | 1.485 | 1.294 | 1.340 | 0.109 | 0.110 | 0.042 | 0.891 | 0.482 | 1.373 | 2.4% |
| 400 | 1.341 | 1.216 | 1.284 | 0.074 | 0.118 | 0.037 | 0.679 | 0.602 | 1.281 | 3.1% |
| 500 | 1.279 | 1.192 | 1.274 | 0.052 | 0.123 | 0.033 | 0.554 | 0.694 | 1.248 | 3.8% |
| 600 | 1.247 | 1.187 | 1.276 | 0.036 | 0.127 | 0.030 | 0.470 | 0.767 | 1.237 | 4.4% |
| 750 | 1.225 | 1.191 | 1.284 | 0.018 | 0.129 | 0.027 | 0.384 | 0.850 | 1.233 | 5.4% |
| 900 | 1.217 | 1.201 | 1.293 | 0.004 | 0.130 | 0.024 | 0.324 | 0.913 | 1.237 | 6.4% |

At 300 K the principal values are 1.20, 1.34 and 1.57, and the terms between branches give 35% of the mean. From 300 to 600 K the mean goes as T to the power −0.15, where particles with a classical heat capacity would give −1. The value at 50 K hangs on few modes, and is the least sure.

With the heat capacity C, the mean conductivity gives the diffusivity κ/C, which sets how fast a change of temperature spreads, and the effusivity √(κC), which sets how much heat a surface takes up.

| T (K) | κ (W/(m K)) | C (MJ/(m³ K)) | Diffusivity (mm²/s) | Effusivity (W √s/(m² K)) |
| --- | --- | --- | --- | --- |
| 100 | 3.13 | 0.955 | 3.28 | 1730 |
| 300 | 1.37 | 2.36 | 0.583 | 1800 |
| 600 | 1.24 | 3.20 | 0.386 | 1990 |

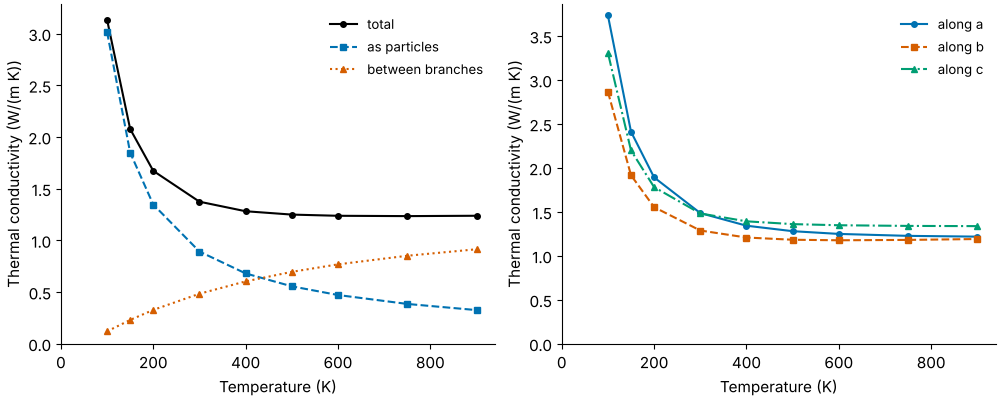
The lattice's thermal conductivity of S7, from the first run (on a mesh, with Lorentzian lines), as the mean over directions with its two parts (left), and in total along the conventional cell's axes (right).

#### Which phonons carry it

| Frequency (THz) | Particle conductivity at 300 K (mW/(m K)) |
| --- | --- |
| 0.00 to 1.99 | 586.2 |
| 1.99 to 3.98 | 158.0 |
| 3.98 to 5.97 | 69.4 |
| 5.97 to 7.96 | 18.2 |
| 7.96 to 9.95 | 12.1 |
| 9.95 to 11.94 | 8.1 |
| 11.94 to 13.94 | 5.0 |
| 13.94 to 15.93 | 5.7 |
| 15.93 to 17.92 | 8.7 |
| 17.92 to 19.91 | 4.2 |
| 19.91 to 21.90 | 1.1 |
| 21.90 to 23.89 | 0.0 |
| 23.89 to 25.88 | 0.0 |
| 25.88 to 27.87 | 0.8 |
| 27.87 to 29.86 | 1.1 |
| 29.86 to 31.85 | 1.5 |
| 31.85 to 33.84 | 3.5 |
| 33.84 to 35.83 | 2.0 |
| 35.83 to 37.82 | 3.7 |
| 37.82 to 39.81 | 1.3 |

| Mean free path up to (nm) | Share of the particle conductivity |
| --- | --- |
| 0.24 | 1.3% |
| 0.48 | 5.7% |
| 0.96 | 13.0% |
| 1.9 | 23.2% |
| 3.9 | 33.3% |
| 7.7 | 43.4% |
| 15 | 50.8% |
| 31 | 70.5% |
| 62 | 88.9% |

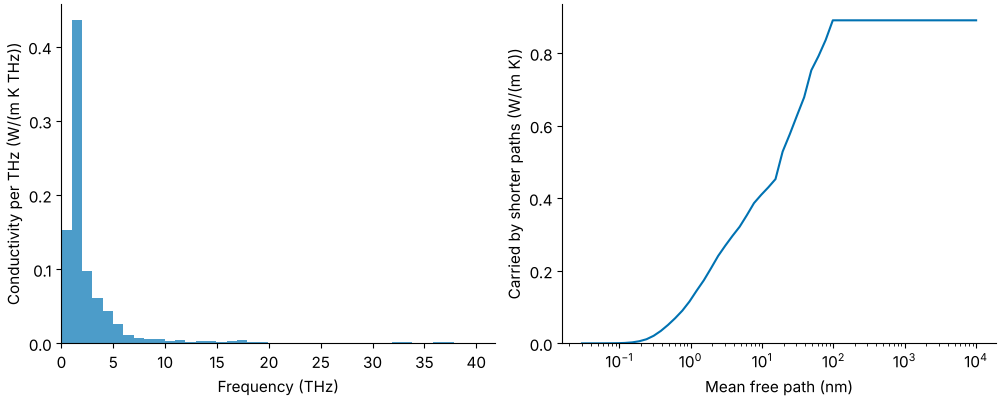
Which phonons of S7 carry the particle part of the conductivity at 300 K, by frequency (left) and accumulated over mean free path (right). Half of it comes from under 1.6 THz, and half from paths shorter than 14 nm.

Walls a distance L apart add a rate of about v/L to each mode. This is the mean conductivity with them, taking the terms between branches as unchanged, beside that of an isotopically pure crystal.

| T (K) | Large crystal | L = 10 nm | L = 30 nm | L = 100 nm | L = 1,000 nm | No isotopes |
| --- | --- | --- | --- | --- | --- | --- |
| 100 | 3.13 | 0.852 | 1.33 | 1.96 | 2.87 | 3.20 |
| 300 | 1.37 | 0.931 | 1.09 | 1.23 | 1.35 | 1.38 |
| 600 | 1.24 | 1.07 | 1.14 | 1.20 | 1.23 | 1.24 |

#### Convergence

At 300 K, as means over directions in W/(m K):

| Run | Wave vectors | Range of the constants (Å) | As particles | Between branches | Total |
| --- | --- | --- | --- | --- | --- |
| Main | 120 | 4.82 | 0.891 | 0.482 | 1.373 |
| Coarser mesh | 48 | 4.82 | 0.672 | 0.487 | 1.159 |
| Coarser mesh and shorter range | 48 | 3.95 | 0.545 | 0.508 | 1.053 |

The runs' differences give an error bar on the mean at 300 K. Where the finer mesh gives more, what a mesh misses is taken to go as its spacing.

| Source | Arithmetic | Change (W/(m K)) |
| --- | --- | --- |
| Mesh, carried on to an endless one | (1.373 − 1.159)/(∛(120/48) − 1) | 0.599 |
| Range of the constants | 1.053 − 1.159 | −0.106 |

The root of the sum of their squares is 0.608 W/(m K).

A finite mesh misses the longest sound waves, and relaxation times treat collisions that keep the crystal momentum as if they resisted the flow. Both tend to make the value too low, and leaving out four-phonon scattering and defects makes it too high.

### The polymorph's values

At 300 K the mean is 1.4 ± 0.6 W/(m K). That bar is the mean's alone, and covers the mesh and the range of the third-order constants, but those constants weren't tested against DFT for S7. It doesn't cover the harmonic supercell's size, four-phonon scattering, the shift of frequencies with temperature or defects, which may matter more.

At 300 K S7 conducts 1.48, 1.29 and 1.48 W/(m K) along its conventional axes a, b and c. Half of its particle part comes from mean free paths under 14 nm, and grains of 30 nm would bring the mean down to 1.09 W/(m K).

In S7 a coarser mesh changes the value at 300 K by −16%, so it isn't converged to better than that. For Zn in S7 49% of the rms force isn't harmonic at 600 K, so that element's motion is rough from there. No separate long-range electric term is added to the phonons, so the splitting of longitudinal from transverse optical modes is missing at Γ and rough near it. The values are for a perfect crystal, and assume that the phase survives at each temperature.



## Inelastic neutron scattering of polymorph S7

The phonons here are calculated in the learned interatomic potential that was used for the structure search.

A neutron that creates a phonon loses that phonon's energy, so the scattering at each momentum transfer Q maps the spectrum. For one mode of angular frequency ω and eigenvector e, the strength is |Σ b·exp(−Q·U·Q/2)·(Q·e)/√m|²·(n + 1)·ħ/(2ω). Σ runs over the primitive cell's N atoms, b is the natural element's coherent scattering length in pymatgen's table, U the atom's mean square displacement, m its mass and n the mode's occupation. The dynamical matrix is taken at Q with the atoms' positions in its phases, so e already holds the phase factor through which the atoms interfere. S(Q, E) is the sum of the strengths in an energy bin, averaged over the directions of Q, and divided by N and by the bin's width. Modes under 0.1 THz are left out.

### Polymorph S7

The phonons are the learned potential's, from a supercell of 3496 atoms. In each of 40 shells of Q, 0.25 1/Å thick, 100 vectors were drawn at random. The table gives S(Q, E) in thousandths of fm² per meV and atom, averaged over ranges of Q in 1/Å. Empty rows are skipped. Below the optical modes the scattering comes from few of the vectors, and is the least sure. Warming fills the low modes, but its thermal factor also weakens every one-phonon line, so the warm spectrum can lie under the cold one at high energies.

| Energy (meV) | 20 K, Q 0 to 2 | 20 K, Q 2 to 4 | 20 K, Q 4 to 6 | 20 K, Q 6 to 8 | 20 K, Q 8 to 10 | 300 K, Q 2 to 10 |
| --- | --- | --- | --- | --- | --- | --- |
| 0.0 to 2.6 | 0.1 | 1.2 | 6.3 | 8.0 | 6.1 | 41.0 |
| 2.6 to 5.2 | 0.4 | 5.0 | 19.9 | 23.6 | 37.4 | 102.1 |
| 5.2 to 7.8 | 1.2 | 14.0 | 43.4 | 65.9 | 109.8 | 182.4 |
| 7.8 to 10.4 | 1.8 | 21.2 | 61.7 | 95.8 | 157.9 | 200.3 |
| 10.4 to 13.0 | 1.8 | 20.9 | 60.1 | 99.0 | 151.6 | 161.3 |
| 13.0 to 15.6 | 1.9 | 20.1 | 56.3 | 96.4 | 142.7 | 129.9 |
| 15.6 to 18.2 | 1.9 | 18.7 | 51.6 | 84.1 | 135.1 | 105.8 |
| 18.2 to 20.8 | 2.0 | 18.5 | 53.6 | 87.8 | 139.3 | 98.4 |
| 20.8 to 23.4 | 1.9 | 17.6 | 50.0 | 78.4 | 123.3 | 82.3 |
| 23.4 to 26.1 | 2.1 | 15.4 | 44.1 | 69.6 | 112.3 | 69.8 |
| 26.1 to 28.7 | 1.3 | 10.2 | 27.7 | 42.1 | 68.6 | 41.2 |
| 28.7 to 31.3 | 0.9 | 6.8 | 18.8 | 30.1 | 49.8 | 28.1 |
| 31.3 to 33.9 | 1.2 | 7.9 | 22.6 | 34.1 | 60.9 | 31.7 |
| 33.9 to 36.5 | 0.9 | 5.4 | 14.7 | 22.6 | 37.2 | 19.7 |
| 36.5 to 39.1 | 1.3 | 9.1 | 26.6 | 41.4 | 68.1 | 34.4 |
| 39.1 to 41.7 | 1.1 | 8.6 | 23.1 | 38.2 | 61.1 | 30.6 |
| 41.7 to 44.3 | 0.7 | 3.9 | 11.7 | 19.0 | 30.8 | 15.0 |
| 44.3 to 46.9 | 1.0 | 5.0 | 16.4 | 23.1 | 40.0 | 19.0 |
| 46.9 to 49.5 | 0.9 | 6.4 | 19.2 | 29.4 | 47.4 | 22.4 |
| 49.5 to 52.1 | 0.8 | 4.8 | 13.0 | 21.3 | 36.5 | 16.0 |
| 52.1 to 54.7 | 0.6 | 3.4 | 10.6 | 17.4 | 27.0 | 12.2 |
| 54.7 to 57.3 | 1.0 | 5.8 | 17.3 | 28.5 | 45.9 | 19.9 |
| 57.3 to 59.9 | 0.6 | 3.1 | 10.5 | 15.8 | 27.6 | 11.7 |
| 59.9 to 62.5 | 0.8 | 3.9 | 12.2 | 20.5 | 32.7 | 14.0 |
| 62.5 to 65.1 | 0.7 | 3.8 | 12.8 | 20.2 | 35.8 | 14.4 |
| 65.1 to 67.7 | 0.8 | 4.3 | 15.3 | 25.0 | 39.3 | 16.8 |
| 67.7 to 70.3 | 0.4 | 2.2 | 7.6 | 12.5 | 18.7 | 8.3 |
| 70.3 to 72.9 | 0.6 | 3.7 | 13.5 | 20.4 | 34.3 | 14.5 |
| 72.9 to 75.6 | 0.2 | 1.3 | 4.8 | 7.8 | 13.1 | 5.4 |
| 75.6 to 78.2 | 0.7 | 3.4 | 13.4 | 20.2 | 34.3 | 14.2 |
| 78.2 to 80.8 | 0.5 | 2.7 | 10.0 | 16.1 | 27.1 | 11.1 |
| 80.8 to 83.4 | 0.4 | 1.6 | 6.8 | 10.9 | 17.6 | 7.4 |
| 83.4 to 86.0 | 0.2 | 1.0 | 3.8 | 5.8 | 9.6 | 4.1 |
| 86.0 to 88.6 | 0.6 | 2.1 | 7.0 | 12.7 | 19.3 | 8.3 |
| 104.2 to 106.8 | 0.0 | 0.2 | 0.4 | 1.1 | 1.1 | 0.6 |
| 106.8 to 109.4 | 0.4 | 2.7 | 5.8 | 12.6 | 17.2 | 7.9 |
| 109.4 to 112.0 | 0.4 | 2.2 | 4.7 | 10.5 | 14.5 | 6.4 |
| 112.0 to 114.6 | 0.1 | 0.5 | 1.4 | 2.8 | 3.9 | 1.7 |
| 114.6 to 117.2 | 0.4 | 1.7 | 4.4 | 8.8 | 13.4 | 5.7 |
| 117.2 to 119.8 | 0.2 | 1.2 | 2.1 | 5.0 | 6.1 | 2.9 |
| 119.8 to 122.4 | 0.3 | 1.6 | 3.4 | 7.8 | 10.1 | 4.7 |
| 122.4 to 125.1 | 0.2 | 1.1 | 2.5 | 5.5 | 7.6 | 3.3 |
| 125.1 to 127.7 | 0.4 | 2.3 | 4.3 | 10.0 | 12.4 | 5.8 |
| 127.7 to 130.3 | 0.4 | 3.0 | 5.5 | 13.6 | 17.2 | 7.9 |
| 130.3 to 132.9 | 0.2 | 1.2 | 1.8 | 4.9 | 5.9 | 2.7 |
| 132.9 to 135.5 | 0.3 | 2.8 | 4.3 | 11.7 | 13.3 | 6.4 |
| 135.5 to 138.1 | 0.2 | 1.2 | 1.9 | 5.2 | 6.5 | 2.9 |
| 138.1 to 140.7 | 0.3 | 2.3 | 3.3 | 8.9 | 10.5 | 4.9 |
| 140.7 to 143.3 | 0.4 | 3.0 | 4.3 | 11.6 | 14.1 | 6.6 |
| 143.3 to 145.9 | 0.2 | 1.9 | 2.7 | 7.7 | 9.2 | 4.2 |
| 145.9 to 148.5 | 0.2 | 1.7 | 2.3 | 6.5 | 7.4 | 3.5 |
| 148.5 to 151.1 | 0.1 | 0.9 | 1.2 | 3.5 | 3.8 | 1.8 |
| 151.1 to 153.7 | 0.1 | 1.0 | 1.2 | 3.6 | 4.2 | 1.9 |
| 153.7 to 156.3 | 0.1 | 0.7 | 1.1 | 2.7 | 3.0 | 1.4 |
| 156.3 to 158.9 | 0.0 | 0.2 | 0.3 | 0.8 | 1.0 | 0.4 |
| 158.9 to 161.5 | 0.0 | 0.2 | 0.4 | 1.0 | 1.2 | 0.5 |
| 161.5 to 164.1 | 0.1 | 0.6 | 0.9 | 2.6 | 2.8 | 1.3 |
| 164.1 to 166.7 | 0.0 | 0.0 | 0.1 | 0.1 | 0.2 | 0.1 |

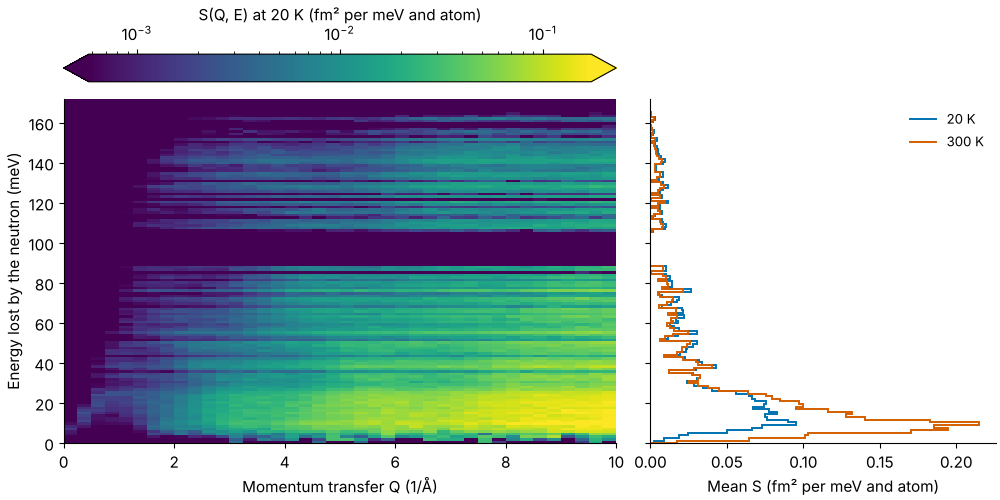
The coherent one-phonon scattering by a powder of S7 at 20 K (left, on a logarithmic scale), and its mean over Q from 2 to 10 1/Å at two temperatures (right). The speckle comes from sampling 100 vectors in each shell of Q.

These are the peaks of the mean spectrum at 20 K. A peak is a bin, 1.30 meV wide, that stands over three combined standard errors above the dip between it and any higher one. The search starts after the first bin that lies wholly above 0.1 THz, and at most the ten highest are listed.

| Energy (meV) | THz | S (fm² per meV and atom) | Standard error of S over ten batches of directions |
| --- | --- | --- | --- |
| 9.8 | 2.36 | 0.0952 | ±0.0015 |
| 15.0 | 3.62 | 0.0826 | ±0.0013 |
| 20.2 | 4.88 | 0.0754 | ±0.0011 |
| 33.2 | 8.03 | 0.0323 | ±0.0006 |
| 38.4 | 9.29 | 0.0427 | ±0.0006 |
| 50.2 | 12.13 | 0.0303 | ±0.0005 |
| 55.4 | 13.39 | 0.0303 | ±0.0006 |
| 63.2 | 15.28 | 0.0216 | ±0.0003 |
| 65.8 | 15.91 | 0.0212 | ±0.0003 |
| 76.2 | 18.43 | 0.0264 | ±0.0002 |

### Limits

As a test, six supercells were drawn from the harmonic phonons' own distribution of displacements, with zero-point motion. This is the rms force that the harmonic constants miss in them, as a share of the whole, at the first of 100, 300 and 600 K where it passes 40%. The test's supercell is smaller than the phonons', and has harmonic constants of its own. A large share need not shift an element's mean frequency much.

| T (K) | All atoms of S7 | B | O | P | Zn |
| --- | --- | --- | --- | --- | --- |
| 600 | 30% | 26% | 31% | 24% | 49% |

The bars cover the sampling alone. Incoherent scattering, absorption, scattering by several phonons and the modes' widths are left out, as is which Q and E an instrument can reach. For Zn in S7 49% of the rms force isn't harmonic at 600 K, so that element's motion is rough from there. No separate long-range electric term is added to the phonons, so the splitting of longitudinal from transverse optical modes is missing at Γ and rough near it. Neutrons are strongly absorbed by natural B, and that absorption is left out.

## Powder patterns and thermal motion of polymorph S7

DFT here is VASP in r²SCAN+rVV10.

The phonons here are calculated in the learned interatomic potential that was used for the structure search.

A powder pattern is how a laboratory would recognise the phase. The lines' places follow from the cell by Bragg's law, λ = 2d sin θ, and their strengths from the structure factor F = Σ f·exp(−2π² g·U·g)·exp(2πi g·r), summed over the atoms. Here g is the reciprocal vector of length 1/d, r an atom's place, U its tensor of mean square displacements, and f its scattering strength. For X-rays f starts at the atomic number and falls with sin θ/λ, and for neutrons it's a fixed length, which doesn't grow with the atomic number. Both come from standard tables for neutral, natural atoms. The wavelength is set to λ = 1.5406 Å (copper Kα₁) throughout.

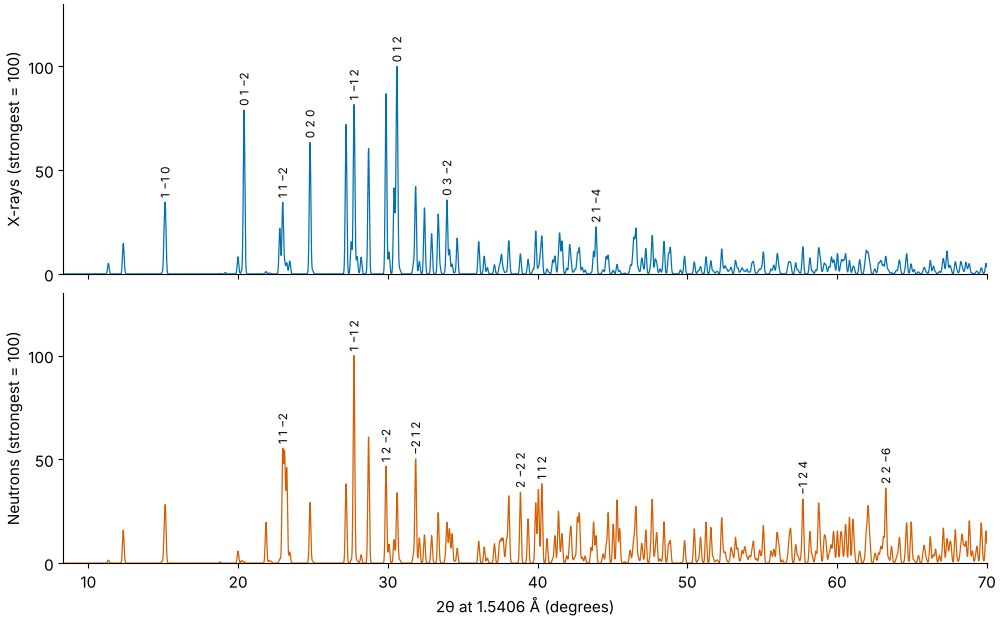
The calculated powder pattern of S7, for X-rays (top) and neutrons (bottom). Lines are given a full width of 0.12°, and some strong peaks are labelled, in the conventional cell of S7, by the reflection that adds the most at their top.

### Polymorph S7

DFT's static cell, in P1, has a = 6.598, b = 8.351 and c = 9.019 Å, with α = 110.2°, β = 104.8° and γ = 106.1°. The thermal strain comes from the learned potential's phonons in twelve strained cells. To first order it is the elastic compliance times Σ E·γ/V, where E is a mode's energy with its zero-point part, γ its Grüneisen tensor and V the volume. At 300 K that gives 0.61%, 0.22% and 0.30% along a, b and c. The cell then has a = 6.638, b = 8.369 and c = 9.046 Å, with α = 110.5°, β = 104.8° and γ = 106.0°, which is 1.0% larger in volume. The fractional coordinates are left as DFT's.

#### Thermal motion

An atom of mass m has U = Σ E·e·e*/(m·ω²), averaged over the mesh's wave vectors and summed over the branches, where E is a mode's energy with its zero-point part and e the atom's part of its eigenvector. These come from the learned potential's harmonic phonons, on a mesh of 8×8×6. A finite mesh misses a little of the longest waves' motion. At 300 K the distinct sites have the following, in Å², with B = 8π²U for the mean.

| Element and Wyckoff letter | x | y | z | Least U | Middle | Greatest | Mean U | B |
| --- | --- | --- | --- | --- | --- | --- | --- | --- |
| B a | 0.3352 | 0.1513 | 0.8620 | 0.0046 | 0.0061 | 0.0063 | 0.0056 | 0.44 |
| B a | 0.3316 | 0.1921 | 0.3726 | 0.0046 | 0.0058 | 0.0066 | 0.0057 | 0.45 |
| O a | 0.7522 | 0.4840 | 0.8751 | 0.0051 | 0.0069 | 0.0142 | 0.0087 | 0.69 |
| O a | 0.1681 | 0.7806 | 0.0096 | 0.0053 | 0.0083 | 0.0116 | 0.0084 | 0.66 |
| O a | 0.8955 | 0.9970 | 0.0302 | 0.0057 | 0.0112 | 0.0135 | 0.0101 | 0.80 |
| O a | 0.3160 | 0.1844 | 0.7095 | 0.0045 | 0.0062 | 0.0094 | 0.0067 | 0.53 |
| O a | 0.2790 | 0.9986 | 0.3243 | 0.0055 | 0.0066 | 0.0119 | 0.0080 | 0.63 |
| O a | 0.5545 | 0.3021 | 0.0058 | 0.0050 | 0.0054 | 0.0109 | 0.0071 | 0.56 |
| O a | 0.3704 | 0.7266 | 0.2535 | 0.0052 | 0.0081 | 0.0110 | 0.0081 | 0.64 |
| O a | 0.5832 | 0.9862 | 0.2018 | 0.0057 | 0.0103 | 0.0129 | 0.0097 | 0.76 |
| O a | 0.8325 | 0.6342 | 0.1907 | 0.0050 | 0.0089 | 0.0093 | 0.0077 | 0.61 |
| O a | 0.4550 | 0.5627 | 0.9758 | 0.0062 | 0.0105 | 0.0186 | 0.0118 | 0.93 |
| O a | 0.1449 | 0.1595 | 0.9113 | 0.0040 | 0.0064 | 0.0173 | 0.0093 | 0.73 |
| O a | 0.0273 | 0.3287 | 0.6824 | 0.0046 | 0.0080 | 0.0095 | 0.0074 | 0.58 |
| O a | 0.8553 | 0.4171 | 0.3734 | 0.0056 | 0.0087 | 0.0124 | 0.0089 | 0.70 |
| O a | 0.2266 | 0.7749 | 0.5330 | 0.0061 | 0.0138 | 0.0144 | 0.0114 | 0.90 |
| O a | 0.9124 | 0.9944 | 0.4927 | 0.0050 | 0.0171 | 0.0214 | 0.0145 | 1.15 |
| O a | 0.3110 | 0.2246 | 0.2191 | 0.0041 | 0.0067 | 0.0117 | 0.0075 | 0.59 |
| O a | 0.3661 | 0.9826 | 0.8435 | 0.0055 | 0.0060 | 0.0162 | 0.0092 | 0.73 |
| O a | 0.5787 | 0.3090 | 0.4984 | 0.0048 | 0.0054 | 0.0097 | 0.0066 | 0.52 |
| O a | 0.4913 | 0.7276 | 0.7549 | 0.0053 | 0.0080 | 0.0114 | 0.0083 | 0.65 |
| O a | 0.6445 | 0.0082 | 0.6980 | 0.0052 | 0.0098 | 0.0185 | 0.0112 | 0.88 |
| O a | 0.9219 | 0.6180 | 0.6791 | 0.0052 | 0.0076 | 0.0098 | 0.0075 | 0.59 |
| O a | 0.5969 | 0.5857 | 0.4408 | 0.0058 | 0.0110 | 0.0136 | 0.0101 | 0.80 |
| O a | 0.1881 | 0.2504 | 0.4598 | 0.0046 | 0.0063 | 0.0126 | 0.0078 | 0.62 |
| O a | 0.0010 | 0.3291 | 0.1212 | 0.0046 | 0.0107 | 0.0124 | 0.0092 | 0.73 |
| P a | 0.0885 | 0.1749 | 0.0695 | 0.0036 | 0.0046 | 0.0060 | 0.0047 | 0.37 |
| P a | 0.3511 | 0.8737 | 0.1914 | 0.0047 | 0.0050 | 0.0058 | 0.0052 | 0.41 |
| P a | 0.6467 | 0.5015 | 0.0101 | 0.0044 | 0.0051 | 0.0067 | 0.0054 | 0.43 |
| P a | 0.1016 | 0.1818 | 0.5811 | 0.0042 | 0.0046 | 0.0056 | 0.0048 | 0.38 |
| P a | 0.4358 | 0.8706 | 0.6967 | 0.0044 | 0.0056 | 0.0072 | 0.0057 | 0.45 |
| P a | 0.7435 | 0.4900 | 0.4950 | 0.0042 | 0.0054 | 0.0065 | 0.0054 | 0.43 |
| Zn a | 0.2301 | 0.6090 | 0.8186 | 0.0069 | 0.0073 | 0.0086 | 0.0076 | 0.60 |
| Zn a | 0.6891 | 0.7537 | 0.3455 | 0.0060 | 0.0087 | 0.0102 | 0.0083 | 0.65 |
| Zn a | 0.7156 | 0.2436 | 0.6928 | 0.0057 | 0.0078 | 0.0096 | 0.0077 | 0.61 |
| Zn a | 0.1109 | 0.5867 | 0.3053 | 0.0059 | 0.0101 | 0.0108 | 0.0089 | 0.71 |
| Zn a | 0.8259 | 0.7426 | 0.8636 | 0.0063 | 0.0086 | 0.0132 | 0.0094 | 0.74 |
| Zn a | 0.7062 | 0.1846 | 0.1503 | 0.0058 | 0.0096 | 0.0140 | 0.0098 | 0.77 |

| T (K) | Mean U of B | Mean U of O | Mean U of P | Mean U of Zn |
| --- | --- | --- | --- | --- |
| 0 | 0.0025 | 0.0032 | 0.0016 | 0.0020 |
| 100 | 0.0032 | 0.0043 | 0.0024 | 0.0034 |
| 200 | 0.0044 | 0.0065 | 0.0037 | 0.0059 |
| 300 | 0.0056 | 0.0090 | 0.0052 | 0.0086 |
| 400 | 0.0070 | 0.0116 | 0.0067 | 0.0114 |
| 600 | 0.0099 | 0.0169 | 0.0099 | 0.0169 |
| 900 | 0.0144 | 0.0249 | 0.0146 | 0.0253 |

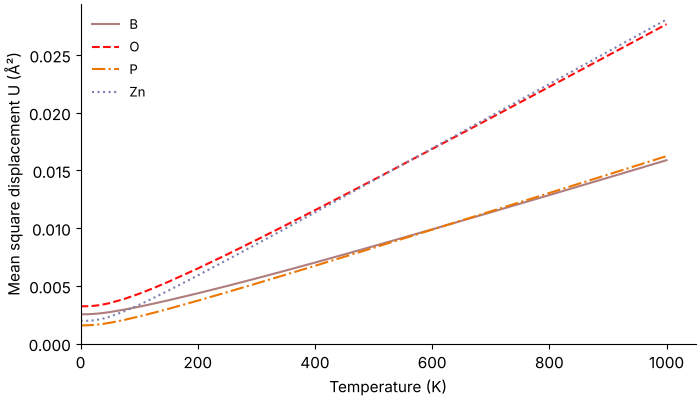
The harmonic mean square displacement along one direction in S7, averaged over directions and over each element's atoms. What remains at 0 K is zero-point motion.

#### The strongest X-ray line, worked through

For 0 1 −2, d = 4.3503 Å, so 2θ = 20.40° and sin θ/λ = 0.1149 per Å. Each element's sum is over its atoms in the calculated cell of 38, and holds their phases and thermal factors.

| Element | f (electrons) | Sum, real part | Imaginary part |
| --- | --- | --- | --- |
| B | 3.83 | −1.833 | 0.764 |
| O | 7.03 | −1.570 | 0.765 |
| P | 12.68 | −2.004 | 0.660 |
| Zn | 27.41 | 5.215 | −1.281 |

Adding f times each sum gives |F| = 101.2 electrons. The line's strength is |F|² times the number of equivalent reflections, 2, times the Lorentz and polarisation factor (1 + cos²2θ)/(sin²θ·cos θ) = 60.9. Neutrons have the same form without the factor 1 + cos²2θ.

#### Lines

From 2θ = 3.1° to 70°, 324 distinct reflections reach 1% of the strongest for X-rays or for neutrons. These are the 150 strongest. Reflections that overlap are listed apart.

| h k l | d (Å) | 2θ (°) | Equivalents | X-ray F (electrons) | X-ray strength (strongest = 100) | Neutron F (fm) | Neutron strength (strongest = 100) |
| --- | --- | --- | --- | --- | --- | --- | --- |
| 0 0 1 | 7.7999 | 11.34 | 2 | 14.0 | 6.4 | 3.7 | 1.5 |
| 0 1 0 | 7.1731 | 12.33 | 2 | 25.9 | 18.3 | 13.2 | 16.9 |
| 1 0 0 | 5.8726 | 15.07 | 2 | 35.1 | 22.5 | 14.2 | 13.1 |
| 1 −1 0 | 5.8446 | 15.15 | 2 | 42.8 | 33.0 | 19.5 | 24.4 |
| 1 1 −1 | 4.4374 | 19.99 | 2 | 32.0 | 10.5 | 12.9 | 6.2 |
| 0 1 −2 | 4.3503 | 20.40 | 2 | 101.2 | 100.0 | 4.6 | 0.8 |
| 1 0 −2 | 4.0618 | 21.86 | 2 | 13.1 | 1.5 | 26.0 | 21.1 |
| 0 0 2 | 3.8999 | 22.78 | 2 | 59.8 | 27.8 | 8.8 | 2.2 |
| 1 1 −2 | 3.8674 | 22.98 | 2 | 75.4 | 43.4 | 44.6 | 56.5 |
| 1 1 0 | 3.8465 | 23.10 | 2 | 30.4 | 7.0 | 44.2 | 54.7 |
| 1 −2 0 | 3.8229 | 23.25 | 2 | 30.2 | 6.8 | 41.7 | 48.3 |
| 1 −2 1 | 3.7910 | 23.45 | 2 | 32.9 | 7.9 | 14.5 | 5.7 |
| 0 2 0 | 3.5866 | 24.80 | 2 | 111.1 | 80.2 | 35.8 | 31.3 |
| −1 1 2 | 3.2750 | 27.21 | 2 | 130.6 | 91.2 | 44.7 | 41.0 |
| −2 1 1 | 3.2345 | 27.55 | 2 | 61.2 | 19.5 | 8.9 | 1.6 |
| 1 −1 2 | 3.2139 | 27.73 | 2 | 125.4 | 80.7 | 71.1 | 100.0 |
| 2 −1 0 | 3.2091 | 27.78 | 2 | 76.2 | 29.7 | 22.8 | 10.2 |
| 2 0 −1 | 3.1897 | 27.95 | 2 | 45.6 | 10.5 | 8.8 | 1.5 |
| −1 2 1 | 3.1601 | 28.22 | 2 | 45.5 | 10.2 | 15.0 | 4.3 |
| 1 −2 2 | 3.1066 | 28.71 | 2 | 126.7 | 76.6 | 59.3 | 65.2 |
| 1 2 −2 | 2.9884 | 29.87 | 2 | 149.8 | 98.4 | 49.9 | 42.7 |
| 1 2 −1 | 2.9871 | 29.89 | 2 | 52.1 | 11.9 | 21.0 | 7.6 |
| 2 0 −2 | 2.9687 | 30.08 | 2 | 55.5 | 13.3 | 24.0 | 9.8 |
| 2 0 0 | 2.9363 | 30.42 | 2 | 110.4 | 51.4 | 25.7 | 10.9 |
| 2 −2 0 | 2.9223 | 30.57 | 2 | 105.2 | 46.2 | 15.2 | 3.8 |
| 1 1 1 | 2.9202 | 30.59 | 2 | 43.4 | 7.8 | 11.5 | 2.2 |
| 0 1 2 | 2.9169 | 30.62 | 2 | 147.6 | 90.5 | 44.5 | 32.5 |
| −2 1 2 | 2.8068 | 31.86 | 2 | 115.2 | 50.6 | 58.4 | 51.9 |
| 1 0 2 | 2.7856 | 32.11 | 2 | 43.4 | 7.1 | 28.5 | 12.2 |
| 1 −3 1 | 2.7584 | 32.43 | 2 | 44.6 | 7.3 | 12.7 | 2.4 |
| 2 −1 1 | 2.7576 | 32.44 | 2 | 89.3 | 29.3 | 26.2 | 10.1 |
| 2 −2 1 | 2.7184 | 32.92 | 2 | 83.2 | 24.6 | 31.6 | 14.3 |
| 2 1 −2 | 2.6835 | 33.36 | 2 | 102.5 | 36.3 | 43.2 | 26.0 |
| 0 3 −2 | 2.6386 | 33.95 | 2 | 116.0 | 44.8 | 38.9 | 20.5 |
| 1 2 0 | 2.6257 | 34.12 | 2 | 65.6 | 14.2 | 33.1 | 14.6 |
| 1 −3 0 | 2.6132 | 34.29 | 2 | 43.0 | 6.0 | 33.8 | 15.1 |
| 1 −3 2 | 2.5881 | 34.63 | 2 | 82.8 | 21.8 | 24.4 | 7.8 |
| 2 0 −3 | 2.4882 | 36.07 | 2 | 82.2 | 19.7 | 30.5 | 11.3 |
| −1 2 2 | 2.4639 | 36.44 | 2 | 61.5 | 10.8 | 26.6 | 8.4 |
| 2 1 −3 | 2.4200 | 37.12 | 2 | 43.9 | 5.3 | 27.5 | 8.7 |
| 2 1 0 | 2.3992 | 37.46 | 2 | 43.5 | 5.1 | 30.0 | 10.2 |
| 0 3 0 | 2.3910 | 37.59 | 2 | 64.8 | 11.2 | 28.7 | 9.3 |
| 2 −3 0 | 2.3839 | 37.70 | 2 | 32.2 | 2.7 | 32.9 | 12.1 |
| 2 −3 1 | 2.3701 | 37.93 | 2 | 16.7 | 0.7 | 32.3 | 11.5 |
| −2 2 2 | 2.3618 | 38.07 | 2 | 85.4 | 18.9 | 55.3 | 33.5 |
| 2 −2 2 | 2.3161 | 38.85 | 2 | 70.3 | 12.2 | 58.9 | 36.7 |
| −2 1 3 | 2.2872 | 39.36 | 2 | 60.8 | 8.9 | 47.0 | 22.8 |
| 1 3 −2 | 2.2590 | 39.87 | 2 | 105.9 | 26.2 | 55.5 | 31.1 |
| 1 1 −4 | 2.2495 | 40.05 | 2 | 39.3 | 3.6 | 61.5 | 37.8 |
| 2 −1 2 | 2.2429 | 40.17 | 2 | 64.0 | 9.4 | 16.8 | 2.8 |
| 1 1 2 | 2.2371 | 40.28 | 2 | 93.9 | 20.1 | 62.8 | 39.0 |
| 2 2 −2 | 2.2187 | 40.63 | 2 | 36.4 | 3.0 | 36.1 | 12.7 |
| −2 3 1 | 2.1991 | 41.01 | 2 | 61.9 | 8.4 | 14.9 | 2.1 |
| 0 2 2 | 2.1917 | 41.15 | 2 | 70.5 | 10.8 | 38.5 | 14.1 |
| 1 2 −4 | 2.1801 | 41.38 | 2 | 44.4 | 4.2 | 48.3 | 22.0 |
| 1 2 1 | 2.1775 | 41.43 | 2 | 52.2 | 5.8 | 26.3 | 6.5 |
| 0 2 −4 | 2.1752 | 41.48 | 2 | 96.1 | 19.7 | 16.1 | 2.4 |
| 1 3 −3 | 2.1690 | 41.60 | 2 | 45.7 | 4.4 | 25.5 | 6.1 |
| 2 −3 2 | 2.1671 | 41.64 | 2 | 87.6 | 16.3 | 32.8 | 10.0 |
| 0 1 −4 | 2.1430 | 42.13 | 2 | 89.1 | 16.4 | 31.2 | 8.9 |
| −3 1 2 | 2.1387 | 42.22 | 2 | 49.8 | 5.1 | 36.5 | 12.1 |
| 3 −1 0 | 2.1180 | 42.66 | 2 | 76.0 | 11.6 | 49.8 | 22.2 |
| 3 0 −2 | 2.1114 | 42.79 | 2 | 82.7 | 13.6 | 51.2 | 23.3 |
| 1 −4 1 | 2.0755 | 43.57 | 2 | 16.9 | 0.5 | 30.6 | 8.1 |
| 1 −4 2 | 2.0680 | 43.74 | 2 | 84.8 | 13.7 | 49.7 | 21.2 |
| 2 1 −4 | 2.0606 | 43.90 | 2 | 123.3 | 28.6 | 40.7 | 14.1 |
| 2 0 −4 | 2.0309 | 44.58 | 2 | 75.8 | 10.5 | 33.1 | 9.1 |
| 0 3 −4 | 2.0251 | 44.71 | 2 | 78.6 | 11.2 | 56.0 | 25.8 |
| 0 4 −2 | 2.0108 | 45.05 | 2 | 35.3 | 2.2 | 49.8 | 20.1 |
| 2 0 2 | 2.0000 | 45.31 | 2 | 57.8 | 5.8 | 63.6 | 32.6 |
| −3 2 2 | 1.9928 | 45.48 | 2 | 35.0 | 2.1 | 47.2 | 17.8 |
| 1 3 0 | 1.9560 | 46.38 | 2 | 66.3 | 7.3 | 26.5 | 5.4 |
| 1 3 −4 | 1.9535 | 46.45 | 2 | 86.4 | 12.4 | 20.4 | 3.2 |
| 0 0 4 | 1.9500 | 46.54 | 2 | 13.3 | 0.3 | 29.4 | 6.7 |
| 1 −4 0 | 1.9487 | 46.57 | 2 | 103.3 | 17.6 | 35.2 | 9.5 |
| 3 −3 0 | 1.9482 | 46.58 | 2 | 74.0 | 9.0 | 41.8 | 13.4 |
| 2 2 −4 | 1.9337 | 46.95 | 2 | 74.0 | 8.9 | 36.2 | 9.9 |
| 2 2 0 | 1.9233 | 47.22 | 2 | 53.2 | 4.5 | 32.4 | 7.9 |
| −2 3 2 | 1.9228 | 47.23 | 2 | 54.6 | 4.7 | 30.5 | 7.0 |
| 3 −1 1 | 1.9090 | 47.59 | 2 | 38.1 | 2.3 | 28.7 | 6.1 |
| −1 3 2 | 1.9066 | 47.66 | 2 | 119.2 | 22.2 | 63.7 | 29.9 |
| −3 3 1 | 1.8993 | 47.86 | 2 | 72.9 | 8.2 | 26.4 | 5.1 |
| 2 −4 2 | 1.8955 | 47.96 | 2 | 61.0 | 5.7 | 45.4 | 15.0 |
| 1 −3 4 | 1.8777 | 48.44 | 2 | 102.8 | 15.9 | 46.0 | 15.2 |
| 3 1 −3 | 1.8775 | 48.44 | 2 | 49.3 | 3.7 | 28.8 | 5.9 |
| 3 1 −1 | 1.8669 | 48.74 | 2 | 88.0 | 11.5 | 35.9 | 9.2 |
| −2 1 4 | 1.8626 | 48.86 | 2 | 96.8 | 13.8 | 39.0 | 10.8 |
| 2 −1 3 | 1.8290 | 49.81 | 2 | 87.4 | 10.8 | 41.3 | 11.7 |
| 2 3 −2 | 1.8069 | 50.47 | 2 | 71.1 | 6.9 | 47.9 | 15.4 |
| 0 4 0 | 1.7933 | 50.88 | 2 | 57.1 | 4.4 | 44.9 | 13.3 |
| −3 2 3 | 1.7814 | 51.24 | 2 | 57.6 | 4.4 | 41.0 | 11.0 |
| 0 4 −4 | 1.7812 | 51.25 | 2 | 53.0 | 3.7 | 39.4 | 10.1 |
| 1 4 −2 | 1.7710 | 51.56 | 2 | 74.1 | 7.2 | 49.0 | 15.5 |
| 3 −2 2 | 1.7482 | 52.29 | 2 | 96.2 | 11.7 | 47.8 | 14.4 |
| −1 4 1 | 1.7477 | 52.30 | 2 | 42.5 | 2.3 | 34.7 | 7.6 |
| 3 −3 2 | 1.7288 | 52.92 | 2 | 56.9 | 4.0 | 34.8 | 7.5 |
| 2 3 −4 | 1.7195 | 53.23 | 2 | 66.0 | 5.3 | 36.4 | 8.1 |
| 3 2 −2 | 1.6848 | 54.41 | 2 | 69.1 | 5.5 | 41.7 | 10.3 |
| 1 −5 2 | 1.6731 | 54.83 | 2 | 46.6 | 2.5 | 33.3 | 6.5 |
| 1 0 4 | 1.6661 | 55.08 | 2 | 108.8 | 13.3 | 57.6 | 19.3 |
| −4 1 1 | 1.6416 | 55.97 | 2 | 74.2 | 6.0 | 43.3 | 10.6 |
| −2 2 4 | 1.6375 | 56.12 | 2 | 46.3 | 2.3 | 37.6 | 8.0 |
| 2 −3 4 | 1.6192 | 56.81 | 2 | 56.7 | 3.4 | 40.3 | 9.0 |
| 2 −5 2 | 1.6167 | 56.91 | 2 | 63.8 | 4.2 | 44.1 | 10.7 |
| 3 2 −1 | 1.6084 | 57.23 | 2 | 78.1 | 6.3 | 38.0 | 7.9 |
| −1 2 4 | 1.5961 | 57.71 | 2 | 124.0 | 15.6 | 73.4 | 29.1 |
| −4 1 3 | 1.5843 | 58.18 | 2 | 96.3 | 9.2 | 52.4 | 14.6 |
| −4 3 1 | 1.5701 | 58.76 | 2 | 102.2 | 10.1 | 55.0 | 15.9 |
| 2 3 0 | 1.5697 | 58.78 | 2 | 69.0 | 4.6 | 51.8 | 14.1 |
| 4 0 −3 | 1.5673 | 58.87 | 2 | 96.3 | 9.0 | 43.0 | 9.7 |
| 2 −5 0 | 1.5612 | 59.13 | 2 | 72.4 | 5.0 | 43.4 | 9.8 |
| 3 0 −5 | 1.5506 | 59.57 | 2 | 39.4 | 1.5 | 35.4 | 6.5 |
| 1 4 0 | 1.5493 | 59.63 | 2 | 99.8 | 9.4 | 28.2 | 4.1 |
| −2 1 5 | 1.5463 | 59.76 | 2 | 71.4 | 4.8 | 40.7 | 8.5 |
| 3 1 1 | 1.5400 | 60.03 | 2 | 104.8 | 10.2 | 47.2 | 11.3 |
| −1 4 2 | 1.5351 | 60.24 | 2 | 69.9 | 4.5 | 49.3 | 12.3 |
| 0 5 −4 | 1.5332 | 60.32 | 2 | 88.5 | 7.2 | 46.1 | 10.7 |
| 1 −5 4 | 1.5305 | 60.44 | 2 | 90.8 | 7.5 | 16.1 | 1.3 |
| 3 −2 3 | 1.5281 | 60.54 | 2 | 62.7 | 3.6 | 46.7 | 10.9 |
| −4 2 3 | 1.5275 | 60.57 | 2 | 88.7 | 7.1 | 30.7 | 4.7 |
| 3 0 2 | 1.5266 | 60.61 | 2 | 52.6 | 2.5 | 39.2 | 7.7 |
| 2 −1 4 | 1.5216 | 60.83 | 2 | 84.8 | 6.5 | 61.5 | 18.8 |
| −3 4 2 | 1.5166 | 61.05 | 2 | 59.8 | 3.2 | 65.2 | 21.1 |
| 3 −5 1 | 1.4969 | 61.94 | 2 | 99.7 | 8.6 | 47.1 | 10.8 |
| 3 2 −5 | 1.4960 | 61.98 | 2 | 82.4 | 5.8 | 35.3 | 6.1 |
| 2 4 −4 | 1.4942 | 62.07 | 2 | 83.9 | 6.1 | 63.2 | 19.3 |
| 2 4 −2 | 1.4935 | 62.10 | 2 | 82.5 | 5.8 | 43.1 | 9.0 |
| 3 −4 3 | 1.4915 | 62.19 | 2 | 81.0 | 5.6 | 48.7 | 11.5 |
| −4 1 4 | 1.4722 | 63.10 | 2 | 78.9 | 5.2 | 52.5 | 13.0 |
| 2 2 −6 | 1.4693 | 63.24 | 2 | 87.3 | 6.3 | 66.1 | 20.6 |
| 1 1 4 | 1.4688 | 63.26 | 2 | 63.9 | 3.4 | 53.5 | 13.4 |
| 4 −4 0 | 1.4612 | 63.63 | 2 | 25.4 | 0.5 | 38.6 | 7.0 |
| 0 3 −6 | 1.4501 | 64.17 | 2 | 41.2 | 1.4 | 42.8 | 8.4 |
| 1 5 −4 | 1.4405 | 64.65 | 2 | 117.1 | 10.8 | 61.4 | 17.2 |
| 0 5 0 | 1.4346 | 64.95 | 2 | 73.7 | 4.2 | 60.5 | 16.6 |
| 2 0 −6 | 1.4101 | 66.22 | 2 | 104.7 | 8.2 | 55.5 | 13.6 |
| −4 2 4 | 1.4034 | 66.58 | 2 | 39.5 | 1.2 | 40.4 | 7.1 |
| 1 4 1 | 1.3938 | 67.10 | 2 | 61.8 | 2.8 | 44.5 | 8.6 |
| 1 4 −6 | 1.3897 | 67.32 | 2 | 115.2 | 9.6 | 42.8 | 7.9 |
| 3 3 −5 | 1.3859 | 67.53 | 2 | 79.1 | 4.5 | 43.5 | 8.1 |
| 1 −6 3 | 1.3844 | 67.61 | 2 | 53.8 | 2.1 | 41.8 | 7.5 |
| 3 1 −6 | 1.3796 | 67.88 | 2 | 42.4 | 1.3 | 40.8 | 7.1 |
| −3 4 3 | 1.3730 | 68.25 | 2 | 98.5 | 6.8 | 39.6 | 6.6 |
| 2 −4 5 | 1.3712 | 68.35 | 2 | 73.0 | 3.7 | 54.0 | 12.3 |
| 4 0 −5 | 1.3690 | 68.48 | 2 | 37.7 | 1.0 | 43.9 | 8.1 |
| −1 3 4 | 1.3669 | 68.60 | 2 | 100.1 | 6.9 | 50.7 | 10.8 |
| 3 1 2 | 1.3629 | 68.83 | 2 | 92.1 | 5.8 | 70.6 | 20.9 |
| 3 0 −6 | 1.3539 | 69.35 | 2 | 39.0 | 1.0 | 40.3 | 6.7 |
| 1 −3 6 | 1.3490 | 69.64 | 2 | 70.6 | 3.3 | 61.7 | 15.7 |
| 3 2 1 | 1.3440 | 69.94 | 2 | 89.0 | 5.3 | 60.5 | 15.0 |

### Limits

As a test, six supercells were drawn from the harmonic phonons' own distribution of displacements, with zero-point motion. This is the rms force that the harmonic constants miss in them, as a share of the whole, at the first of 100, 300 and 600 K where it passes 40%. The test's supercell is smaller than the phonons', and has harmonic constants of its own. A large share need not shift an element's mean frequency much.

| T (K) | All atoms of S7 | B | O | P | Zn |
| --- | --- | --- | --- | --- | --- |
| 600 | 30% | 26% | 31% | 24% | 49% |

Texture, absorption, anomalous scattering and diffuse scattering are left out. Neutrons are strongly absorbed by natural B, and that absorption is left out. For Zn in S7 49% of the rms force isn't harmonic at 600 K, so that element's motion is rough from there. No separate long-range electric term is added to the phonons, so the splitting of longitudinal from transverse optical modes is missing at Γ and rough near it.

## Local structure and the atoms' vibrations of polymorph S7

The phonons here are calculated in the learned interatomic potential that was used for the structure search.

Total scattering and X-ray absorption fine structure see distances between atoms, blurred by vibration. Neighbours tend to move together, so the blur is less than their separate motions would give. For two atoms joined by the unit vector d, the mean square relative displacement is σ² = d·U₁·d + d·U₂·d − 2⟨(d·u₁)(d·u₂)⟩, where U is an atom's own mean square displacement and the last term is summed over all the phonons with their phases.

### Polymorph S7

The phonons are the learned potential's, from a supercell of 3496 atoms and a mesh of 8×8×6 wave vectors. Distances are those of its static structure, with no thermal expansion.

#### Near contacts

Each row is a set of contacts that symmetry makes equal, in the first shell of its two elements. Two elements are listed if their shortest distance is within 1.25 times the larger of their nearest-neighbour distances. A shell ends at the widest gap in their distances that begins within 1.35 times the shortest. σ² is in Å². The last column is the share of the two atoms' separate motion at 300 K that their moving together removes.

| Pair | Length (Å) | In the primitive cell | σ² at 20 K | σ² at 100 K | σ² at 200 K | σ² at 300 K | σ² at 450 K | σ² at 600 K | Correlation |
| --- | --- | --- | --- | --- | --- | --- | --- | --- | --- |
| B–O | 1.430 | 1 | 0.0025 | 0.0025 | 0.0025 | 0.0026 | 0.0028 | 0.0031 | 79% |
| B–O | 1.431 | 1 | 0.0025 | 0.0025 | 0.0026 | 0.0027 | 0.0029 | 0.0032 | 78% |
| B–O | 1.446 | 1 | 0.0026 | 0.0026 | 0.0026 | 0.0027 | 0.0029 | 0.0033 | 74% |
| B–O | 1.457 | 1 | 0.0027 | 0.0027 | 0.0027 | 0.0028 | 0.0031 | 0.0035 | 72% |
| B–O | 1.472 | 1 | 0.0028 | 0.0028 | 0.0029 | 0.0030 | 0.0034 | 0.0038 | 68% |
| B–O | 1.478 | 1 | 0.0028 | 0.0029 | 0.0029 | 0.0031 | 0.0034 | 0.0039 | 67% |
| B–O | 1.501 | 1 | 0.0031 | 0.0031 | 0.0031 | 0.0033 | 0.0037 | 0.0043 | 70% |
| B–O | 1.511 | 1 | 0.0032 | 0.0032 | 0.0033 | 0.0034 | 0.0039 | 0.0045 | 69% |
| P–O | 1.475 | 1 | 0.0013 | 0.0013 | 0.0013 | 0.0013 | 0.0014 | 0.0015 | 87% |
| P–O | 1.486 | 1 | 0.0013 | 0.0013 | 0.0013 | 0.0014 | 0.0014 | 0.0015 | 90% |
| P–O | 1.496 | 1 | 0.0014 | 0.0014 | 0.0014 | 0.0014 | 0.0015 | 0.0016 | 90% |
| P–O | 1.502 | 1 | 0.0014 | 0.0014 | 0.0014 | 0.0014 | 0.0015 | 0.0017 | 89% |
| P–O | 1.508 | 1 | 0.0014 | 0.0015 | 0.0015 | 0.0015 | 0.0016 | 0.0018 | 87% |
| P–O | 1.512 | 1 | 0.0014 | 0.0014 | 0.0015 | 0.0015 | 0.0016 | 0.0017 | 87% |
| P–O | 1.516 | 1 | 0.0015 | 0.0015 | 0.0015 | 0.0015 | 0.0016 | 0.0018 | 87% |
| P–O | 1.518 | 1 | 0.0015 | 0.0015 | 0.0015 | 0.0015 | 0.0016 | 0.0017 | 86% |
| P–O | 1.522 | 1 | 0.0015 | 0.0015 | 0.0015 | 0.0015 | 0.0016 | 0.0018 | 85% |
| P–O | 1.529 | 1 | 0.0015 | 0.0015 | 0.0015 | 0.0016 | 0.0017 | 0.0018 | 85% |
| P–O | 1.529 | 1 | 0.0015 | 0.0015 | 0.0015 | 0.0016 | 0.0017 | 0.0018 | 84% |
| P–O | 1.530 | 1 | 0.0015 | 0.0015 | 0.0015 | 0.0016 | 0.0017 | 0.0018 | 85% |
| P–O | 1.533 | 1 | 0.0015 | 0.0015 | 0.0015 | 0.0016 | 0.0017 | 0.0018 | 84% |
| P–O | 1.533 | 1 | 0.0015 | 0.0015 | 0.0015 | 0.0016 | 0.0017 | 0.0019 | 80% |
| P–O | 1.535 | 1 | 0.0015 | 0.0015 | 0.0015 | 0.0016 | 0.0017 | 0.0018 | 84% |
| P–O | 1.536 | 1 | 0.0015 | 0.0015 | 0.0015 | 0.0016 | 0.0017 | 0.0019 | 84% |
| P–O | 1.550 | 1 | 0.0016 | 0.0016 | 0.0016 | 0.0017 | 0.0018 | 0.0020 | 83% |
| P–O | 1.550 | 1 | 0.0016 | 0.0016 | 0.0016 | 0.0017 | 0.0018 | 0.0020 | 85% |
| P–O | 1.551 | 1 | 0.0016 | 0.0016 | 0.0016 | 0.0017 | 0.0018 | 0.0020 | 83% |
| P–O | 1.563 | 1 | 0.0016 | 0.0016 | 0.0017 | 0.0017 | 0.0019 | 0.0021 | 85% |
| P–O | 1.565 | 1 | 0.0016 | 0.0016 | 0.0017 | 0.0017 | 0.0019 | 0.0021 | 83% |
| P–O | 1.586 | 1 | 0.0017 | 0.0017 | 0.0018 | 0.0018 | 0.0020 | 0.0023 | 83% |
| P–O | 1.587 | 1 | 0.0017 | 0.0017 | 0.0018 | 0.0018 | 0.0020 | 0.0023 | 85% |
| P–O | 1.612 | 1 | 0.0019 | 0.0019 | 0.0019 | 0.0020 | 0.0022 | 0.0026 | 81% |
| Zn–O | 1.872 | 1 | 0.0020 | 0.0021 | 0.0024 | 0.0028 | 0.0036 | 0.0045 | 76% |
| Zn–O | 1.889 | 1 | 0.0022 | 0.0023 | 0.0025 | 0.0030 | 0.0038 | 0.0048 | 77% |
| Zn–O | 1.894 | 1 | 0.0023 | 0.0024 | 0.0026 | 0.0031 | 0.0040 | 0.0049 | 77% |
| Zn–O | 1.912 | 1 | 0.0024 | 0.0025 | 0.0028 | 0.0033 | 0.0042 | 0.0052 | 73% |
| Zn–O | 1.927 | 1 | 0.0026 | 0.0026 | 0.0030 | 0.0036 | 0.0047 | 0.0058 | 78% |
| Zn–O | 1.950 | 1 | 0.0028 | 0.0030 | 0.0036 | 0.0046 | 0.0061 | 0.0078 | 72% |
| Zn–O | 1.968 | 1 | 0.0028 | 0.0029 | 0.0034 | 0.0041 | 0.0054 | 0.0068 | 76% |
| Zn–O | 1.977 | 1 | 0.0028 | 0.0030 | 0.0035 | 0.0043 | 0.0058 | 0.0073 | 69% |
| Zn–O | 1.979 | 1 | 0.0029 | 0.0032 | 0.0039 | 0.0049 | 0.0066 | 0.0085 | 73% |
| Zn–O | 1.998 | 1 | 0.0029 | 0.0031 | 0.0039 | 0.0050 | 0.0068 | 0.0087 | 62% |
| Zn–O | 2.007 | 1 | 0.0028 | 0.0031 | 0.0039 | 0.0050 | 0.0068 | 0.0087 | 67% |
| Zn–O | 2.011 | 1 | 0.0031 | 0.0033 | 0.0041 | 0.0052 | 0.0071 | 0.0091 | 64% |
| Zn–O | 2.018 | 1 | 0.0031 | 0.0033 | 0.0042 | 0.0052 | 0.0071 | 0.0091 | 62% |
| Zn–O | 2.019 | 1 | 0.0032 | 0.0033 | 0.0040 | 0.0051 | 0.0068 | 0.0087 | 70% |
| Zn–O | 2.026 | 1 | 0.0033 | 0.0036 | 0.0044 | 0.0056 | 0.0077 | 0.0099 | 61% |
| Zn–O | 2.043 | 1 | 0.0033 | 0.0036 | 0.0046 | 0.0059 | 0.0080 | 0.0103 | 66% |
| Zn–O | 2.045 | 1 | 0.0034 | 0.0037 | 0.0046 | 0.0058 | 0.0080 | 0.0102 | 61% |
| Zn–O | 2.048 | 1 | 0.0032 | 0.0035 | 0.0045 | 0.0057 | 0.0079 | 0.0101 | 62% |
| Zn–O | 2.074 | 1 | 0.0036 | 0.0040 | 0.0053 | 0.0069 | 0.0097 | 0.0125 | 63% |
| Zn–O | 2.076 | 1 | 0.0033 | 0.0037 | 0.0049 | 0.0064 | 0.0088 | 0.0114 | 50% |
| Zn–O | 2.080 | 1 | 0.0039 | 0.0044 | 0.0058 | 0.0077 | 0.0107 | 0.0139 | 58% |
| Zn–O | 2.091 | 1 | 0.0034 | 0.0040 | 0.0055 | 0.0073 | 0.0103 | 0.0133 | 53% |
| Zn–O | 2.120 | 1 | 0.0041 | 0.0047 | 0.0065 | 0.0086 | 0.0122 | 0.0158 | 44% |
| Zn–O | 2.145 | 1 | 0.0045 | 0.0057 | 0.0085 | 0.0118 | 0.0169 | 0.0222 | 43% |
| Zn–O | 2.170 | 1 | 0.0042 | 0.0051 | 0.0075 | 0.0102 | 0.0146 | 0.0191 | 34% |
| Zn–O | 2.215 | 1 | 0.0047 | 0.0066 | 0.0105 | 0.0147 | 0.0214 | 0.0281 | 25% |
| Zn–O | 2.288 | 1 | 0.0050 | 0.0068 | 0.0107 | 0.0150 | 0.0217 | 0.0285 | 12% |

Where a shell is narrow, a measurement sees its thermal σ² and the static variance of its lengths added together. By kind, and split at any gap of over 0.2 Å, these are:

| Pair | Contacts in the primitive cell | Mean length (Å) | Static variance (Å²) | Thermal σ² at 20 K (Å²) | At 300 K | Range of lengths (Å) | Range of σ² at 300 K |
| --- | --- | --- | --- | --- | --- | --- | --- |
| B–O | 8 | 1.466 | 0.0008 | 0.0028 | 0.0029 | 1.430 to 1.511 | 0.0026 to 0.0034 |
| P–O | 24 | 1.534 | 0.0010 | 0.0015 | 0.0016 | 1.475 to 1.612 | 0.0013 to 0.0020 |
| Zn–O | 27 | 2.031 | 0.0096 | 0.0032 | 0.0063 | 1.872 to 2.288 | 0.0028 to 0.0150 |

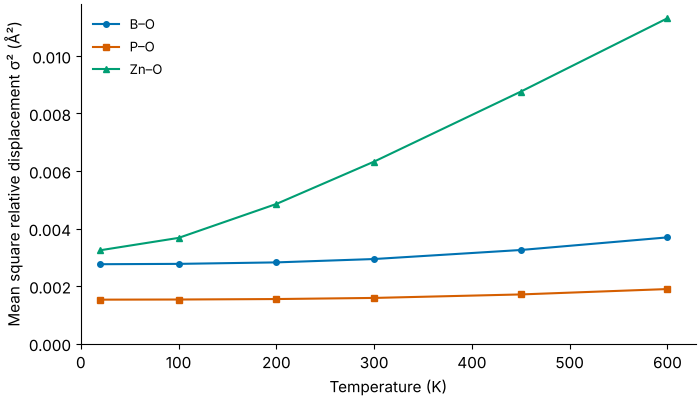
The mean σ² of each kind of near contact in S7. A stiff bond has a small value that rises slowly.

#### Pair distribution

Every pair within 13.5 Å adds a Gaussian of variance σ² at its distance. With ρᵢⱼ(r) the pairs of two elements per Å and per atom, each counted from both of its atoms, ρ the atoms per Å³ and w an element's weight, G(r) = Σ wᵢ·wⱼ·ρᵢⱼ(r)/(⟨w⟩²·r) − 4πr·ρ. Here ρ = 1/10.928. For X-rays w is taken as the atomic number, and for neutrons it is the natural element's scattering length in pymatgen's table. At 300 K, in 1/Å²:

| r (Å) | X-rays | neutrons |
| --- | --- | --- |
| 1.20 | −1.38 | −1.38 |
| 1.30 | −1.48 | −1.46 |
| 1.40 | −1.20 | −0.37 |
| 1.50 | 3.04 | 4.96 |
| 1.60 | 0.13 | 0.64 |
| 1.70 | −1.90 | −1.89 |
| 1.80 | −1.61 | −1.76 |
| 1.90 | 0.52 | −0.39 |
| 2.00 | 1.46 | 0.20 |
| 2.10 | 0.09 | −0.75 |
| 2.20 | −1.52 | −1.82 |
| 2.30 | −1.93 | −1.59 |
| 2.40 | −1.34 | 0.44 |
| 2.50 | −0.62 | 2.49 |
| 2.60 | −1.70 | −0.33 |
| 2.70 | −1.81 | −1.01 |
| 2.80 | −1.33 | −0.72 |
| 2.90 | −0.26 | −0.14 |
| 3.00 | 0.61 | 0.48 |
| 3.10 | 1.48 | 0.75 |
| 3.20 | 2.02 | 0.74 |
| 3.30 | 1.50 | 0.48 |
| 3.40 | 1.17 | 0.22 |
| 3.50 | 0.80 | −0.13 |
| 3.60 | 0.37 | −0.48 |
| 3.70 | −0.23 | −0.72 |
| 3.80 | −0.60 | −0.57 |
| 3.90 | −0.51 | −0.27 |
| 4.00 | −0.20 | −0.24 |
| 4.10 | 0.19 | 0.07 |
| 4.20 | 0.41 | 0.40 |
| 4.30 | 0.87 | 0.83 |
| 4.40 | 1.34 | 1.15 |
| 4.50 | 1.28 | 0.96 |
| 4.60 | 1.02 | 0.56 |
| 4.70 | 0.37 | 0.15 |
| 4.80 | −0.32 | −0.15 |
| 4.90 | −0.61 | −0.22 |
| 5.00 | −0.78 | −0.27 |
| 5.10 | −1.08 | −0.42 |
| 5.20 | −1.20 | −0.30 |
| 5.30 | −0.92 | 0.10 |
| 5.40 | −0.58 | 0.44 |
| 5.50 | −0.35 | 0.52 |
| 5.60 | −0.37 | 0.25 |
| 5.70 | −0.90 | −0.42 |
| 5.80 | −1.41 | −0.99 |
| 5.90 | −1.18 | −1.11 |
| 6.00 | −0.16 | −0.82 |
| 6.10 | 0.70 | −0.61 |
| 6.20 | 0.92 | −0.59 |
| 6.30 | 0.31 | −0.65 |
| 6.40 | −0.04 | −0.38 |
| 6.50 | 0.79 | 0.44 |
| 6.60 | 1.64 | 1.22 |
| 6.70 | 1.43 | 1.25 |
| 6.80 | 1.21 | 1.17 |
| 6.90 | 1.33 | 1.05 |
| 7.00 | 0.98 | 0.40 |
| 7.10 | 0.10 | −0.43 |
| 7.20 | −0.69 | −0.84 |
| 7.30 | −0.91 | −0.77 |
| 7.40 | −0.84 | −0.54 |
| 7.50 | −0.73 | −0.27 |
| 7.60 | −0.46 | 0.16 |
| 7.70 | −0.34 | 0.31 |
| 7.80 | −0.40 | 0.18 |
| 7.90 | −0.41 | 0.10 |
| 8.00 | −0.41 | 0.00 |

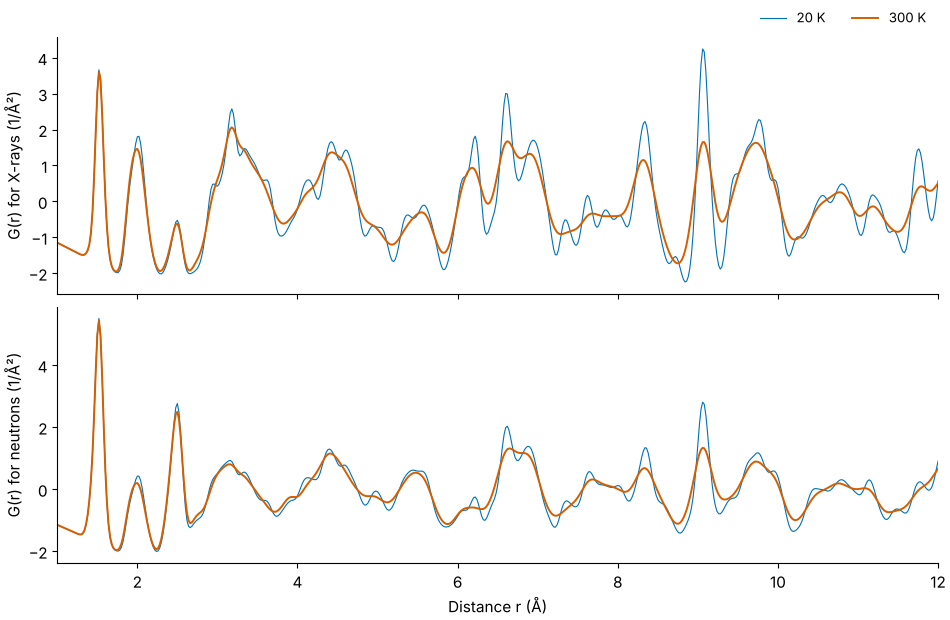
The reduced pair distribution function of S7 at 20 and 300 K, weighted for X-rays and for neutrons. The peaks' widths come from harmonic vibration alone, with no instrument's blur.

#### Kinetic energies and isotopes

An atom's kinetic energy K is half of its share of every mode's energy, and its mean force constant is its mass times its mean square angular frequency. K exceeds the classical 3kT/2 by an amount that, when hot, goes as the force constant over the mass, so among one element's sites the stiffest draws the heavy isotopes most. Modes too soft to count elsewhere are given their classical energy here. For a nominal isotope one unit heavier than the element's mean mass m, whether or not it has one, ln β = (K/kT − 3/2)/(m + 1), to first order in the mass. For the first site below at 300 K that is (85.117/25.852 − 1.5)/(10.81 + 1) = 151.77×10⁻³. Between two phases at equilibrium the difference of their 1000 ln β is the vibrational part of the fractionation, per thousand. In the heaviest elements the nucleus's size matters more.

| Element | Atoms | Nearest neighbour (Å) | K at 20 K (meV) | K at 300 K | K at 600 K | Force constant (N/m) | 1000 ln β at 300 K | At 600 K |
| --- | --- | --- | --- | --- | --- | --- | --- | --- |
| B | 1 | 1.431 | 80.612 | 85.117 | 105.785 | 529 | 151.77 | 46.23 |
| B | 1 | 1.430 | 79.444 | 84.059 | 105.038 | 514 | 148.31 | 45.01 |
| O | 1 | 1.530 | 50.059 | 62.009 | 91.208 | 373 | 52.86 | 15.53 |
| O | 1 | 1.522 | 49.509 | 61.686 | 91.051 | 369 | 52.13 | 15.35 |
| O | 1 | 1.508 | 49.239 | 62.210 | 91.596 | 388 | 53.32 | 15.97 |
| O | 1 | 1.472 | 55.391 | 65.496 | 93.282 | 429 | 60.80 | 17.89 |
| O | 1 | 1.430 | 55.836 | 66.599 | 94.152 | 457 | 63.31 | 18.88 |
| O | 1 | 1.501 | 56.129 | 65.834 | 93.307 | 427 | 61.57 | 17.92 |
| O | 1 | 1.535 | 52.658 | 63.343 | 91.900 | 390 | 55.90 | 16.32 |
| O | 1 | 1.512 | 48.993 | 62.209 | 91.622 | 389 | 53.32 | 16.00 |
| O | 1 | 1.533 | 51.027 | 62.270 | 91.293 | 374 | 53.46 | 15.63 |
| O | 1 | 1.486 | 48.527 | 62.598 | 92.143 | 409 | 54.20 | 16.60 |
| O | 1 | 1.446 | 54.867 | 66.194 | 94.094 | 459 | 62.38 | 18.82 |
| O | 1 | 1.536 | 51.424 | 62.496 | 91.412 | 377 | 53.97 | 15.77 |
| O | 1 | 1.516 | 50.126 | 62.232 | 91.437 | 381 | 53.37 | 15.79 |
| O | 1 | 1.496 | 49.241 | 63.034 | 92.339 | 413 | 55.20 | 16.82 |
| O | 1 | 1.475 | 47.924 | 63.548 | 93.149 | 445 | 56.37 | 17.74 |
| O | 1 | 1.478 | 55.295 | 65.729 | 93.488 | 436 | 61.33 | 18.13 |
| O | 1 | 1.431 | 55.505 | 66.050 | 93.672 | 441 | 62.06 | 18.34 |
| O | 1 | 1.511 | 54.384 | 64.152 | 92.154 | 393 | 57.74 | 16.61 |
| O | 1 | 1.550 | 48.703 | 60.423 | 90.053 | 338 | 49.25 | 14.22 |
| O | 1 | 1.518 | 48.050 | 61.415 | 91.042 | 371 | 51.51 | 15.34 |
| O | 1 | 1.529 | 51.286 | 62.521 | 91.474 | 380 | 54.03 | 15.84 |
| O | 1 | 1.502 | 50.274 | 62.951 | 92.031 | 400 | 55.01 | 16.47 |
| O | 1 | 1.457 | 55.089 | 65.651 | 93.488 | 437 | 61.15 | 18.13 |
| O | 1 | 1.529 | 50.270 | 62.234 | 91.408 | 379 | 53.37 | 15.76 |
| P | 1 | 1.508 | 62.125 | 71.913 | 97.726 | 1086 | 40.09 | 12.20 |
| P | 1 | 1.512 | 61.908 | 71.789 | 97.619 | 1079 | 39.94 | 12.14 |
| P | 1 | 1.486 | 61.893 | 71.871 | 97.760 | 1091 | 40.04 | 12.22 |
| P | 1 | 1.475 | 62.382 | 71.967 | 97.790 | 1093 | 40.15 | 12.24 |
| P | 1 | 1.496 | 61.020 | 71.199 | 97.253 | 1060 | 39.22 | 11.91 |
| P | 1 | 1.502 | 61.213 | 71.265 | 97.308 | 1063 | 39.30 | 11.95 |
| Zn | 1 | 2.007 | 16.359 | 41.560 | 78.991 | 151 | 1.62 | 0.42 |
| Zn | 1 | 1.872 | 17.972 | 42.489 | 79.498 | 205 | 2.16 | 0.57 |
| Zn | 1 | 1.912 | 16.158 | 41.685 | 79.068 | 159 | 1.69 | 0.44 |
| Zn | 1 | 1.889 | 16.415 | 41.856 | 79.160 | 169 | 1.79 | 0.47 |
| Zn | 1 | 1.950 | 15.366 | 41.493 | 78.966 | 148 | 1.58 | 0.41 |
| Zn | 1 | 1.894 | 15.931 | 41.773 | 79.121 | 165 | 1.75 | 0.46 |

### Limits

As a test, six supercells were drawn from the harmonic phonons' own distribution of displacements, with zero-point motion. This is the rms force that the harmonic constants miss in them, as a share of the whole, at the first of 100, 300 and 600 K where it passes 40%. The test's supercell is smaller than the phonons', and has harmonic constants of its own. A large share need not shift an element's mean frequency much.

| T (K) | All atoms of S7 | B | O | P | Zn |
| --- | --- | --- | --- | --- | --- |
| 600 | 30% | 26% | 31% | 24% | 49% |

The motion is harmonic, so the peaks are symmetric. These values have no error bar of their own. For Zn in S7 49% of the rms force isn't harmonic at 600 K, so that element's motion is rough from there. No separate long-range electric term is added to the phonons, so the splitting of longitudinal from transverse optical modes is missing at Γ and rough near it. Neutrons are strongly absorbed by natural B, and that absorption is left out.

## Optical properties of Zn3BP3O12 in polymorph S7

It is one ordered structure, in space group P1.

#### Set-up

The cell has 38 atoms, and these vectors in Å, which fix the axes x, y and z and all fractional coordinates: a₁ = (6.5981, 0.0164, 0.0006); a₂ = (-2.3383, 8.0165, -0.0094); a₃ = (-1.9618, -4.1042, 7.7952). The ground state is that of r²SCAN+rVV10 in VASP, at 600 eV on a 3×3×2 mesh, with 252 valence electrons.

```
       N       E                     dE             d eps       ncg     rms          rms(c)
DAV:   1    -0.342504763157E+03   -0.34250E+03   -0.86957E+00  5704   0.362E+01    0.360E+00
DAV:   2    -0.342264852433E+03    0.23991E+00   -0.14962E+00  5152   0.337E+01    0.205E+00
DAV:   3    -0.342276118641E+03   -0.11266E-01   -0.25394E-01  6512   0.516E+00    0.149E+00
DAV:   4    -0.342276447589E+03   -0.32895E-03   -0.16552E-02  6256   0.261E+00    0.540E-01
DAV:   5    -0.342276307071E+03    0.14052E-03   -0.43051E-03  5776   0.116E+00    0.578E-02
DAV:   6    -0.342276449533E+03   -0.14246E-03   -0.13560E-03  4624   0.547E-01    0.451E-02
DAV:   7    -0.342276434881E+03    0.14652E-04   -0.27774E-04  4224   0.658E-01    0.120E-02
DAV:   8    -0.342276429021E+03    0.58599E-05   -0.91478E-05  3880   0.164E-01
   1 F= -.34227643E+03 E0= -.34227643E+03  d E =-.317723E-13
```

Its density was then held while many empty bands were found on other meshes. ε₂ is the sum of the squared dipoles of all the vertical transitions at each energy, integrated by tetrahedra, and ε₁ follows from it by the Kramers–Kronig relation. This treats electrons and holes as independent, so it has no excitons, no local fields and no transitions that need a phonon. These are the optical run's main settings.

```
ENCUT = 600
NBANDS = 253
ISMEAR = -5
SIGMA = 0.03
METAGGA = R2SCAN
LUSE_VDW = True
BPARAM = 11.95
CPARAM = 0.0093
ICHARG = 11
LOPTICS = True
OMEGAMAX = 120
NEDOS = 12001
CSHIFT = 1e-06
```

#### Convergence

On the 3×3×2 mesh VASP's real part begins with the static tensor:

```
  frequency dependent      REAL DIELECTRIC FUNCTION (independent particle, no local field effects) density-density
     E(ev)        X           Y           Z          XY          YZ          ZX
    0.000000    2.829402    2.834866    2.781289   -0.000104   -0.020786   -0.006393
```

On the 4×4×3 mesh VASP's real part begins with the static tensor:

```
  frequency dependent      REAL DIELECTRIC FUNCTION (independent particle, no local field effects) density-density
     E(ev)        X           Y           Z          XY          YZ          ZX
    0.000000    2.830053    2.835428    2.781189    0.000057   -0.020376   -0.006436
```

| Mesh | Distinct points | Bands | Complete to (eV) | Least direct gap (eV) | ε₁(0) along x | Along y | Along z | Mean |
| --- | --- | --- | --- | --- | --- | --- | --- | --- |
| 3×3×2 | 10 | 256 | 25.93 | 4.676 | 2.829 | 2.835 | 2.781 | 2.815 |
| 4×4×3 | 26 | 256 | 25.7 | 4.676 | 2.830 | 2.835 | 2.781 | 2.816 |

A run is complete up to its top band's lowest level, measured from the valence top. VASP rounds the number of bands up to suit its processors, so two meshes can have unlike numbers. The finer mesh is the one used from here on. As a check, the static limit was also summed directly from the dipoles at the mesh's points, as ε = 1 + (8π e²/V) Σ w r²/ΔE, where r² is the squared dipole as a mean over x, y and z, with e² = 14.400 eV Å, V = 412.38 Å³ and w each point's weight with its spins. That gives 2.816, against 2.816 from VASP. Up to 23 eV, where both runs are complete, this sum is 2.716 on the coarser mesh and 2.716 on the finer. The table shows how this sum and the oscillator strengths build up with the transitions' energy.

| Up to (eV) | ε₁(0) so far | Electrons' worth of strength |
| --- | --- | --- |
| 5 | 1.000 | 0.00 |
| 6 | 1.012 | 0.12 |
| 7 | 1.081 | 1.01 |
| 8 | 1.190 | 2.86 |
| 9 | 1.288 | 4.96 |
| 10 | 1.422 | 8.62 |
| 11 | 1.601 | 14.55 |
| 12 | 1.798 | 22.35 |
| 14 | 2.100 | 37.47 |
| 16 | 2.307 | 51.35 |
| 18 | 2.487 | 66.88 |
| 20 | 2.613 | 80.33 |
| 22 | 2.687 | 90.11 |
| 24 | 2.739 | 98.27 |
| 26 | 2.775 | 104.91 |
| 28 | 2.795 | 109.27 |
| 30 | 2.805 | 111.81 |
| all | 2.816 | 115.63 |

A complete set of bands would give about the cell's 252 electrons, so 136 are missing, all in transitions above 25.7 eV. One electron's strength at the energy ΔE adds (4π e² ħ²/mV)/ΔE² = 3.34 eV²/ΔE² to the static permittivity. So the permittivity here is too low, by at most 136 × 3.34/25.7² = 0.69, and by less as far as those transitions lie higher.

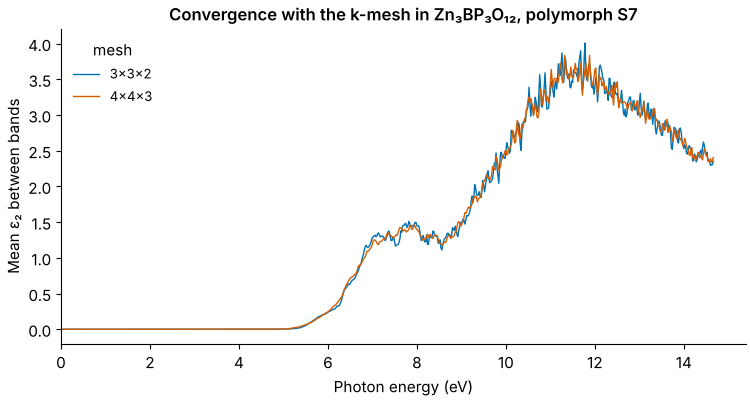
The mean ε₂ of transitions between bands on each k-mesh, as calculated, with no shift and no further smoothing.

#### The gap

The band edges were sought on the finer mesh and in a further run at the held density, at Γ and at the band edges' own points. These are VASP's levels in eV round the gap, where the edges and the least direct gap lie.

```
 k-point     2 :       0.5000    0.0000    0.3333
  band No.  band energies     occupation
    125       2.7472      2.00000
    126       2.8508      2.00000
    127       8.7624      0.00000
    128       9.4349      0.00000
 k-point     1 :       0.0000    0.0000    0.0000
  band No.  band energies     occupation
    125       2.7394      2.00000
    126       2.8019      2.00000
    127       7.4783      0.00000
    128       9.3285      0.00000
```

So r²SCAN+rVV10 has the valence top at (0.5, 0, 0.333) and the conduction bottom at Γ, and its gap is 7.4783 − 2.8508 = 4.627 eV. The least direct gap is 4.676 eV, at Γ.

A semilocal functional tends to make gaps too narrow, so the levels were calculated again in the hybrid HSE06. A gap needs fewer k-points than a spectrum does. It was run at 500 eV on a 3×2×2 mesh, with the band edges' own points added at no weight where the mesh lacks them. r²SCAN was run first with the same settings and no rVV10, to give the starting orbitals and a gap to compare with.

```
 k-point     9 :       0.5000    0.0000    0.3333
  band No.  band energies     occupation
    125       2.7608      2.00000
    126       2.8629      2.00000
    127       8.8168      0.00000
    128       9.4785      0.00000
 k-point     1 :       0.0000    0.0000    0.0000
  band No.  band energies     occupation
    125       2.7516      2.00000
    126       2.8159      2.00000
    127       7.5475      0.00000
    128       9.3701      0.00000
```

Its gap is 7.5475 − 2.8629 = 4.685 eV, and its least direct gap among these few points 4.732 eV. The hybrid then took these settings and cycles.

```
ENCUT = 500
NBANDS = 136
GGA = PE
LHFCALC = True
HFSCREEN = 0.20787
PRECFOCK = Fast
```

```
       N       E                     dE             d eps       ncg     rms          rms(c)
DAV:   1    -0.311897150479E+03   -0.31190E+03   -0.22065E+00  4504   0.655E+01    0.113E+00
DAV:   2    -0.312008939146E+03   -0.11179E+00   -0.10632E+00  3960   0.611E+00    0.151E+00
DAV:   3    -0.312002717149E+03    0.62220E-02   -0.53011E-02  4424   0.393E+00    0.124E+00
DAV:   4    -0.312000157925E+03    0.25592E-02   -0.23365E-02  4504   0.222E+00    0.924E-01
DAV:   5    -0.311999788745E+03    0.36918E-03   -0.21450E-03  1888   0.701E-01    0.693E-01
DAV:   6    -0.311999628013E+03    0.16073E-03   -0.25849E-03  2072   0.329E-01    0.519E-01
DAV:   7    -0.311999534052E+03    0.93961E-04   -0.75915E-04  1440   0.234E-01
   1 F= -.31199953E+03 E0= -.31199953E+03  d E =-.220712E-25
```

These are its levels at every point that was run.

```
 k-point     1 :       0.0000    0.0000    0.0000
  band No.  band energies     occupation
    125       1.8263      2.00000
    126       1.9112      2.00000
    127       7.9802      0.00000
    128       9.8666      0.00000
 k-point     2 :       0.3333    0.0000    0.0000
  band No.  band energies     occupation
    125       1.8401      2.00000
    126       1.8990      2.00000
    127       8.7810      0.00000
    128       9.9316      0.00000
 k-point     3 :       0.0000    0.5000    0.0000
  band No.  band energies     occupation
    125       1.8329      2.00000
    126       1.9190      2.00000
    127       9.1031      0.00000
    128       9.3373      0.00000
 k-point     4 :       0.3333    0.5000    0.0000
  band No.  band energies     occupation
    125       1.8100      2.00000
    126       1.9103      2.00000
    127       9.1766      0.00000
    128       9.7743      0.00000
 k-point     5 :       0.0000    0.0000    0.5000
  band No.  band energies     occupation
    125       1.7759      2.00000
    126       1.9351      2.00000
    127       8.7614      0.00000
    128       9.1983      0.00000
 k-point     6 :       0.3333    0.0000    0.5000
  band No.  band energies     occupation
    125       1.8230      2.00000
    126       1.9426      2.00000
    127       9.0485      0.00000
    128       9.8041      0.00000
 k-point     7 :       0.0000    0.5000    0.5000
  band No.  band energies     occupation
    125       1.8600      2.00000
    126       1.8869      2.00000
    127       9.1191      0.00000
    128       9.3667      0.00000
 k-point     8 :       0.3333    0.5000    0.5000
  band No.  band energies     occupation
    125       1.8662      2.00000
    126       1.9255      2.00000
    127       9.4620      0.00000
    128       9.6671      0.00000
 k-point     9 :       0.5000    0.0000    0.3333
  band No.  band energies     occupation
    125       1.8501      2.00000
    126       1.9453      2.00000
    127       9.2844      0.00000
    128       9.9683      0.00000
```

The valence top lies at (0.5, 0, 0.333) and the conduction bottom at Γ, so the gap is 7.9802 − 1.9453 = 6.035 eV. Among these points the least direct gap is 6.069 eV, at Γ. At the same settings the hybrid thus changes the gap by +1.350 eV. Those settings, with no rVV10, a lower cutoff and fewer points, take the gap from r²SCAN+rVV10's 4.627 to 4.685 eV, which no error bar here covers. Against the gap of the spectrum's own bands, HSE06's lies 6.0349 − 4.6275 = 1.4074 eV higher. Moving all their empty levels up by that puts their least direct gap at 4.676 + 1.407 = 6.08 eV.

For an error bar both were run again on a 2×2×2 mesh. First r²SCAN, then HSE06:

```
 k-point     6 :       0.5000    0.0000    0.5000
  band No.  band energies     occupation
    125       2.7600      2.00000
    126       2.8785      2.00000
    127       8.8258      0.00000
    128       9.4795      0.00000
 k-point     1 :       0.0000    0.0000    0.0000
  band No.  band energies     occupation
    125       2.7516      2.00000
    126       2.8159      2.00000
    127       7.5475      0.00000
    128       9.3701      0.00000
```

```
 k-point     6 :       0.5000    0.0000    0.5000
  band No.  band energies     occupation
    125       1.8515      2.00000
    126       1.9594      2.00000
    127       9.2956      0.00000
    128       9.9650      0.00000
 k-point     1 :       0.0000    0.0000    0.0000
  band No.  band energies     occupation
    125       1.8264      2.00000
    126       1.9112      2.00000
    127       7.9807      0.00000
    128       9.8667      0.00000
```

Here the gaps are 7.5475 − 2.8785 = 4.669 eV and 7.9807 − 1.9594 = 6.021 eV, so the hybrid's change is +1.352 eV. HSE06's gaps on the two meshes differ by |6.0349 − 6.0213| = 0.0136 eV.

Spin–orbit coupling was left out, since no p, d or f shell of arsenic or a heavier element makes up 5% of either band edge.

#### Which transitions are allowed

A transition's oscillator strength along an axis is f = ΔE |r|² / (ħ²/2m), with r the dipole between its two states, read from VASP's file WAVEDER. It is added up over degenerate levels, for one spin. ħ²/2m is 3.810 eV Å². Here and below, physical constants are CODATA's. V1 is the highest filled band and C1 the lowest empty one. Here a transition counts as allowed if f reaches 0.05 along some axis, as forbidden if it stays under 0.001, and as weak in between. These are the lowest at the points of the further run, among those from at most the 11 highest filled bands to at most the 7 lowest empty ones, with r²SCAN+rVV10's own energies.

At Γ:

| ΔE (eV) | From | To | r² along x, y, z (Å²) | f along x | f along y | f along z | Kind |
| --- | --- | --- | --- | --- | --- | --- | --- |
| 4.676 | V1 (O p 88% and Zn d 10%) | C1 (Zn s 48% and O s 38%) | 0.0004, 0.0005, 0.0000 | 0.0005 | 0.0006 | 0.0000 | forbidden |
| 4.739 | V2 (O p 83% and Zn d 14%) | C1 (Zn s 48% and O s 38%) | 0.0059, 0.0134, 0.0000 | 0.0073 | 0.0167 | 0.0001 | weak |
| 4.889 | V3 (O p 93%) | C1 (Zn s 48% and O s 38%) | 0.0037, 0.0064, 0.0064 | 0.0047 | 0.0082 | 0.0082 | weak |
| 5.006 | V4 (O p 84% and Zn d 14%) | C1 (Zn s 48% and O s 38%) | 0.0002, 0.0005, 0.0490 | 0.0002 | 0.0006 | 0.0644 | allowed |
| 5.029 | V5 (O p 85% and Zn d 12%) | C1 (Zn s 48% and O s 38%) | 0.0022, 0.0068, 0.0302 | 0.0029 | 0.0090 | 0.0398 | weak |
| 5.168 | V6 (O p 87% and Zn d 11%) | C1 (Zn s 48% and O s 38%) | 0.0118, 0.0033, 0.0029 | 0.0161 | 0.0044 | 0.0039 | weak |
| 5.222 | V7 (O p 84% and Zn d 13%) | C1 (Zn s 48% and O s 38%) | 0.0068, 0.0070, 0.0201 | 0.0093 | 0.0096 | 0.0275 | weak |
| 5.258 | V8 (O p 87% and Zn d 10%) | C1 (Zn s 48% and O s 38%) | 0.0001, 0.0019, 0.0014 | 0.0002 | 0.0026 | 0.0019 | weak |
| 5.369 | V9 (O p 87%) | C1 (Zn s 48% and O s 38%) | 0.0051, 0.0114, 0.0263 | 0.0071 | 0.0161 | 0.0371 | weak |
| 5.428 | V10 (O p 89%) | C1 (Zn s 48% and O s 38%) | 0.0143, 0.0000, 0.0110 | 0.0204 | 0.0000 | 0.0157 | weak |
| 5.443 | V11 (O p 90%) | C1 (Zn s 48% and O s 38%) | 0.0337, 0.0187, 0.0051 | 0.0482 | 0.0267 | 0.0073 | weak |
| 6.527 | V1 (O p 88% and Zn d 10%) | C2 (Zn s 56%, O p 19% and O s 12%) | 0.0078, 0.0126, 0.0012 | 0.0134 | 0.0215 | 0.0020 | weak |

At (0.5, 0, 0.333):

| ΔE (eV) | From | To | r² along x, y, z (Å²) | f along x | f along y | f along z | Kind |
| --- | --- | --- | --- | --- | --- | --- | --- |
| 5.912 | V1 (O p 83% and Zn d 16%) | C1 (Zn s 47%, O p 25% and O s 19%) | 0.0020, 0.0004, 0.0003 | 0.0031 | 0.0006 | 0.0005 | weak |
| 6.015 | V2 (O p 88% and Zn d 10%) | C1 (Zn s 47%, O p 25% and O s 19%) | 0.0025, 0.0045, 0.0002 | 0.0040 | 0.0071 | 0.0003 | weak |
| 6.125 | V3 (O p 86% and Zn d 12%) | C1 (Zn s 47%, O p 25% and O s 19%) | 0.0113, 0.0035, 0.0015 | 0.0182 | 0.0057 | 0.0025 | weak |
| 6.199 | V4 (O p 86% and Zn d 12%) | C1 (Zn s 47%, O p 25% and O s 19%) | 0.0005, 0.0165, 0.0077 | 0.0008 | 0.0269 | 0.0125 | weak |
| 6.293 | V5 (O p 91%) | C1 (Zn s 47%, O p 25% and O s 19%) | 0.0008, 0.0061, 0.0123 | 0.0014 | 0.0101 | 0.0203 | weak |
| 6.329 | V6 (O p 87% and Zn d 11%) | C1 (Zn s 47%, O p 25% and O s 19%) | 0.0042, 0.0050, 0.0080 | 0.0069 | 0.0083 | 0.0133 | weak |
| 6.457 | V7 (O p 92%) | C1 (Zn s 47%, O p 25% and O s 19%) | 0.0027, 0.0005, 0.0027 | 0.0046 | 0.0009 | 0.0046 | weak |
| 6.544 | V8 (O p 88%) | C1 (Zn s 47%, O p 25% and O s 19%) | 0.0005, 0.0028, 0.0031 | 0.0009 | 0.0048 | 0.0053 | weak |
| 6.572 | V9 (O p 87% and Zn d 10%) | C1 (Zn s 47%, O p 25% and O s 19%) | 0.0008, 0.0031, 0.0004 | 0.0013 | 0.0054 | 0.0007 | weak |
| 6.584 | V1 (O p 83% and Zn d 16%) | C2 (Zn s 53%, O p 23% and O s 12%) | 0.0009, 0.0222, 0.0369 | 0.0016 | 0.0384 | 0.0639 | allowed |
| 6.688 | V2 (O p 88% and Zn d 10%) | C2 (Zn s 53%, O p 23% and O s 12%) | 0.0007, 0.0048, 0.0021 | 0.0011 | 0.0084 | 0.0037 | weak |
| 6.737 | V10 (O p 87%) | C1 (Zn s 47%, O p 25% and O s 19%) | 0.0044, 0.0020, 0.0115 | 0.0078 | 0.0036 | 0.0204 | weak |

The lowest transition, at Γ, goes from O p 88% and Zn d 10% to Zn s 48% and O s 38%. It is forbidden. The lowest allowed one at the points listed lies 0.330 eV higher, at Γ.

#### The spectrum

These are rows of VASP's imaginary part, every 0.1 eV and then every 0.5, on the 4×4×3 mesh, from just under the gap, before any shift.

```
  frequency dependent IMAGINARY DIELECTRIC FUNCTION (independent particle, no local field effects) density-density
     E(ev)      X         Y         Z        XY        YZ        ZX
    4.400000    0.000000    0.000000    0.000000    0.000000    0.000000    0.000000
    4.500000    0.000000    0.000000    0.000000    0.000000    0.000000    0.000000
    4.600000    0.000000    0.000000    0.000000    0.000000    0.000000    0.000000
    4.700000    0.000004    0.000012    0.000006    0.000004    0.000007    0.000003
    4.800000    0.000170    0.000466    0.000197    0.000174    0.000193    0.000075
    4.900000    0.000774    0.001992    0.000746    0.000782    0.000643    0.000230
    5.000000    0.002026    0.004917    0.001902    0.001931    0.001528    0.000575
    5.100000    0.004546    0.010157    0.005513    0.003878    0.003209    0.001390
    5.200000    0.011150    0.020864    0.016071    0.007895    0.005400    0.002790
    5.300000    0.017759    0.027816    0.033069    0.008553    0.006825    0.003374
    5.400000    0.028998    0.040646    0.058552    0.009891    0.006355    0.002387
    5.500000    0.044731    0.061014    0.084167    0.010790    0.003561   -0.001540
    5.600000    0.071846    0.088483    0.111866    0.011138   -0.002706   -0.002902
    5.700000    0.097111    0.121009    0.151286    0.006064   -0.010994   -0.008108
    5.800000    0.130144    0.166533    0.188380    0.004583   -0.018926   -0.019217
    5.900000    0.159662    0.215974    0.225534    0.002551   -0.022969   -0.017234
    6.000000    0.184689    0.269104    0.273356   -0.006805   -0.022432   -0.025366
    6.100000    0.225543    0.343690    0.352063   -0.016380   -0.005501   -0.018430
    6.200000    0.273321    0.427725    0.385813   -0.029155    0.006482   -0.010810
    6.300000    0.367351    0.517609    0.457099   -0.044820    0.016190   -0.009108
    6.400000    0.497769    0.645749    0.648587   -0.026233    0.055046   -0.008318
    6.500000    0.614264    0.757062    0.765426   -0.022221    0.107051   -0.007252
    6.600000    0.665701    0.835494    0.818984   -0.032573    0.045862    0.004020
    6.700000    0.819796    1.030673    0.831512    0.007556   -0.043608   -0.014804
    6.800000    0.942000    1.120942    0.884206   -0.022154   -0.050415   -0.027344
    6.900000    1.023717    1.259236    0.999254   -0.045635   -0.062891   -0.042528
    7.000000    1.171434    1.297992    1.111780   -0.063900    0.017125   -0.133092
    7.100000    1.270810    1.283444    1.091817   -0.069847   -0.038012   -0.111192
    7.200000    1.329812    1.301666    1.054845   -0.138441   -0.062331   -0.042001
    7.300000    1.254009    1.411616    1.165762   -0.190743   -0.098338    0.008151
    7.400000    1.287536    1.418492    1.228842   -0.244127   -0.113355    0.018050
    7.500000    1.233651    1.427087    1.220339   -0.193173   -0.027110   -0.019444
    7.600000    1.388555    1.455280    1.363648   -0.247235   -0.030717   -0.054349
    7.700000    1.392459    1.381322    1.340371   -0.164758    0.039250   -0.150171
    7.800000    1.385972    1.292483    1.451742   -0.075919    0.031019   -0.116055
    7.900000    1.351111    1.361090    1.493346   -0.061965   -0.044270    0.013847
    8.000000    1.323976    1.504303    1.372628   -0.062049    0.008526    0.054966
    8.100000    1.213010    1.546994    1.115270   -0.127716   -0.005537    0.079337
    8.200000    1.243530    1.480365    1.071437   -0.119741   -0.057098    0.030485
    8.300000    1.346662    1.546119    1.120177    0.001441   -0.029020    0.005633
    8.400000    1.376114    1.595512    0.988889    0.093096   -0.113596    0.020202
    8.500000    1.345879    1.391004    0.910306    0.084107   -0.139082    0.049490
    8.600000    1.382887    1.361102    0.888539    0.085012   -0.159618    0.023723
    8.700000    1.444497    1.473300    1.005646    0.186326   -0.176930    0.001657
    8.800000    1.396642    1.460767    1.029199    0.146958   -0.200101    0.091040
    8.900000    1.528504    1.623440    1.123373    0.097284   -0.207414    0.035585
    9.000000    1.599367    1.530793    1.199179    0.042700   -0.249953   -0.007805
    9.100000    1.845462    1.671850    1.330263    0.088829   -0.206926    0.034726
    9.200000    1.911224    1.806300    1.355202    0.107907   -0.371702   -0.003262
    9.300000    2.088142    1.935138    1.496852    0.082917   -0.446392   -0.045263
    9.400000    2.039925    1.780379    1.676259    0.045505   -0.332518   -0.124781
    9.500000    2.535672    1.882364    1.831072   -0.054651   -0.302586   -0.045687
    9.600000    2.465794    2.031601    1.832780   -0.120959   -0.331353   -0.045086
    9.700000    2.594143    2.272590    2.076103   -0.073147   -0.357437   -0.107336
    9.800000    2.520425    2.342926    2.295100   -0.126249   -0.219210   -0.027257
    9.900000    2.533432    2.343997    2.217007   -0.001571   -0.073313   -0.150148
   10.000000    2.829081    2.467673    2.230523   -0.034646   -0.092484   -0.254834
   10.100000    2.839524    2.543882    2.275075    0.036225   -0.257249   -0.075025
   10.200000    2.658944    2.656396    2.516199    0.009072   -0.224776   -0.037185
   10.300000    2.628761    2.899306    2.626113    0.053309   -0.393239   -0.163959
   10.400000    2.921350    2.976758    2.699819    0.216380   -0.396673   -0.154443
   10.500000    3.203941    3.167169    3.171390    0.298875   -0.398179   -0.067443
   10.600000    3.209728    3.112472    3.119817    0.097022   -0.250138   -0.155063
   10.700000    3.045759    3.005062    2.765717    0.077625   -0.028451   -0.127807
   10.800000    3.178956    3.251049    3.325550    0.100749   -0.127301   -0.074923
   10.900000    3.255630    3.257156    2.974811    0.091045   -0.103940   -0.033393
   11.000000    3.494170    3.601493    3.324334   -0.067064   -0.080997   -0.048652
   11.100000    3.439609    3.620056    3.401813    0.108094   -0.049509   -0.156973
   11.200000    3.442735    3.673163    3.570890   -0.130379    0.131459   -0.166851
   11.300000    3.609791    3.698325    3.321975   -0.020436    0.192579   -0.015966
   11.400000    3.620676    3.693682    3.361273   -0.036433    0.135353   -0.078255
   11.500000    3.305853    3.728878    3.526717    0.002309    0.151507    0.001643
   11.600000    3.772711    3.926303    3.480507   -0.068596    0.108398    0.053958
   11.700000    3.511427    3.436107    3.404724   -0.098400    0.218459    0.051616
   11.800000    3.683118    3.590851    3.955356    0.029744    0.200069   -0.009401
   11.900000    3.664363    3.480565    3.495949   -0.123341    0.266566    0.003017
   12.000000    3.671347    3.519816    3.795500    0.004617    0.113802    0.082308
   12.100000    3.476110    3.519260    3.763943    0.011783    0.202259   -0.039320
   12.200000    3.263158    3.416964    3.677080    0.006547    0.083503    0.080082
   12.300000    3.197977    3.287180    3.585088    0.139964    0.051030   -0.046899
   12.400000    3.254738    2.988981    3.562846    0.095042    0.169298    0.095348
   12.500000    3.488138    3.198685    3.749059    0.024425   -0.015312    0.104365
   12.600000    3.190222    2.888615    3.428328   -0.099144    0.229424    0.105409
   12.700000    3.196351    2.965838    3.340807   -0.131174    0.106190    0.229866
   12.800000    3.093638    3.260850    3.215061   -0.089926    0.214496    0.146248
   12.900000    3.078296    3.107245    3.258375   -0.013013    0.197769    0.083458
   13.000000    2.873269    2.984114    3.201044   -0.024716    0.121867    0.107318
   13.100000    3.130556    3.199421    3.310064   -0.024326    0.012278    0.096400
   13.200000    2.858713    3.035281    3.054599   -0.039306   -0.039327    0.181586
   13.300000    2.828271    3.101053    2.988152   -0.095886    0.048321    0.265757
   13.400000    2.981804    2.926333    2.989954    0.017509    0.022498    0.254860
   13.500000    2.794415    2.720933    2.817648   -0.048487    0.034400    0.210620
   13.600000    2.977918    2.852134    2.898161    0.132539    0.021215    0.104204
   13.700000    2.877153    2.734995    2.777572    0.151626    0.054810    0.214600
   13.800000    2.964710    2.721865    2.704994    0.232174    0.030365    0.172553
   13.900000    2.750785    2.653112    2.588334    0.163429    0.040834    0.133916
   14.000000    2.730836    2.628653    2.421581    0.066278   -0.001137    0.110634
   14.100000    2.698197    2.371085    2.369677    0.058093    0.013468    0.167654
   14.200000    2.382610    2.339597    2.408019    0.051519    0.020335   -0.021431
   14.300000    2.529179    2.360928    2.401806    0.053010    0.056065    0.052428
   14.400000    2.499848    2.295573    2.375755    0.095804    0.041554    0.058599
   14.500000    2.459486    2.400293    2.520057    0.041340    0.057376    0.091261
   14.600000    2.514423    2.354861    2.338062    0.059194    0.003762    0.014032
   15.000000    2.387727    2.404991    2.380322    0.039840    0.015865   -0.001858
   15.500000    2.375034    2.640073    2.427079   -0.026127   -0.007523   -0.168095
   16.000000    2.375169    2.322686    2.318648    0.116885   -0.001598   -0.046679
   16.500000    2.497448    2.537996    2.493068    0.214336   -0.054422   -0.039561
   17.000000    2.469643    2.260187    2.402316    0.176613    0.130735    0.022194
   17.500000    2.407733    2.404726    2.477661   -0.026021    0.011076    0.078631
   18.000000    2.210684    2.015948    2.195676   -0.126930    0.018294    0.083365
   18.500000    2.104171    1.911895    2.193155   -0.063711    0.042166   -0.047846
   19.000000    1.950347    1.769627    1.837839   -0.067777    0.023940   -0.075253
   19.500000    1.622653    1.710057    1.624181   -0.035039   -0.018093    0.004909
   20.000000    1.523612    1.577574    1.505905   -0.121394   -0.002061   -0.045535
   20.500000    1.358192    1.398623    1.372996   -0.043014   -0.031074    0.042013
   21.000000    1.263244    1.197619    1.229585   -0.019533    0.024787    0.045777
   21.500000    1.092405    1.173538    1.114272   -0.005643    0.008958    0.033077
   22.000000    1.028619    1.057848    1.045680   -0.053025    0.037537   -0.034417
   22.500000    0.981836    1.036750    1.095414    0.005096    0.003816   -0.024672
   23.000000    0.873782    0.968956    0.939676   -0.039300    0.006992    0.003584
   23.500000    0.800258    0.906965    0.809932   -0.040184   -0.020775    0.033276
```

Every transition under 30 eV was moved up by the 1.407 eV that brings the gap to HSE06's, with its dipole kept, and ε₁ was found again. That takes the mean static permittivity from 2.82 to 2.63, with principal values from 2.59 to 2.65.

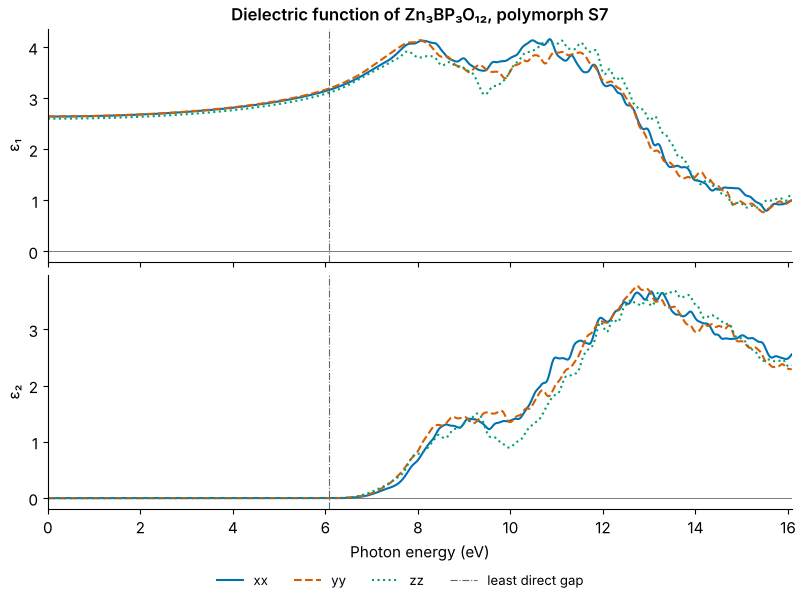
The real (top) and imaginary (bottom) diagonal parts of the dielectric tensor from independent transitions in r²SCAN+rVV10, moved up by 1.41 eV to HSE06's gap, smoothed by 0.05 eV.

The table gives the tensor that results, in the axes above, each value as a mean over 0.02 eV. The complex index is n + ik = √ε, the absorption coefficient is α = 4πk/λ, and the reflectance face on is |(√ε − 1)/(√ε + 1)|². In the table n, k and α are those of the mean of the tensor's diagonal, and R is the mean over its three principal polarisations.

| Energy (eV) | ε₁ xx | ε₁ yy | ε₁ zz | ε₁ xy | ε₁ xz | ε₁ yz | ε₂ xx | ε₂ yy | ε₂ zz | ε₂ xy | ε₂ xz | ε₂ yz | n | k | α (1/µm) | R (%) |
| --- | --- | --- | --- | --- | --- | --- | --- | --- | --- | --- | --- | --- | --- | --- | --- | --- |
| 0.0 | 2.64 | 2.65 | 2.60 | 0.00 | -0.01 | -0.02 | 0.00 | 0.00 | 0.00 | 0.00 | 0.00 | 0.00 | 1.621 | 0.000 | 0.00 | 5.6 |
| 0.5 | 2.64 | 2.65 | 2.60 | 0.00 | -0.01 | -0.02 | 0.00 | 0.00 | 0.00 | 0.00 | 0.00 | 0.00 | 1.622 | 0.000 | 0.00 | 5.6 |
| 1.0 | 2.65 | 2.66 | 2.61 | 0.00 | -0.01 | -0.02 | 0.00 | 0.00 | 0.00 | 0.00 | 0.00 | 0.00 | 1.624 | 0.000 | 0.00 | 5.7 |
| 1.5 | 2.66 | 2.67 | 2.62 | 0.00 | -0.01 | -0.02 | 0.00 | 0.00 | 0.00 | 0.00 | 0.00 | 0.00 | 1.628 | 0.000 | 0.00 | 5.7 |
| 2.0 | 2.68 | 2.69 | 2.64 | 0.00 | -0.01 | -0.02 | 0.00 | 0.00 | 0.00 | 0.00 | 0.00 | 0.00 | 1.633 | 0.000 | 0.00 | 5.8 |
| 2.5 | 2.70 | 2.71 | 2.66 | 0.00 | -0.01 | -0.02 | 0.00 | 0.00 | 0.00 | 0.00 | 0.00 | 0.00 | 1.640 | 0.000 | 0.00 | 5.9 |
| 3.0 | 2.73 | 2.74 | 2.69 | 0.00 | -0.01 | -0.02 | 0.00 | 0.00 | 0.00 | 0.00 | 0.00 | 0.00 | 1.649 | 0.000 | 0.00 | 6.0 |
| 3.5 | 2.77 | 2.78 | 2.72 | 0.00 | -0.01 | -0.02 | 0.00 | 0.00 | 0.00 | 0.00 | 0.00 | 0.00 | 1.660 | 0.000 | 0.00 | 6.2 |
| 4.0 | 2.82 | 2.82 | 2.77 | 0.00 | -0.01 | -0.02 | 0.00 | 0.00 | 0.00 | 0.00 | 0.00 | 0.00 | 1.674 | 0.000 | 0.00 | 6.3 |
| 4.5 | 2.87 | 2.88 | 2.82 | 0.00 | -0.01 | -0.02 | 0.00 | 0.00 | 0.00 | 0.00 | 0.00 | 0.00 | 1.690 | 0.000 | 0.00 | 6.6 |
| 5.0 | 2.94 | 2.95 | 2.89 | 0.00 | -0.01 | -0.02 | 0.00 | 0.00 | 0.00 | 0.00 | 0.00 | 0.00 | 1.711 | 0.000 | 0.00 | 6.9 |
| 5.1 | 2.96 | 2.97 | 2.90 | 0.00 | -0.01 | -0.02 | 0.00 | 0.00 | 0.00 | 0.00 | 0.00 | 0.00 | 1.715 | 0.000 | 0.00 | 6.9 |
| 5.2 | 2.97 | 2.99 | 2.92 | 0.00 | -0.01 | -0.03 | 0.00 | 0.00 | 0.00 | 0.00 | 0.00 | 0.00 | 1.720 | 0.000 | 0.00 | 7.0 |
| 5.3 | 2.99 | 3.01 | 2.94 | 0.00 | -0.01 | -0.03 | 0.00 | 0.00 | 0.00 | 0.00 | 0.00 | 0.00 | 1.725 | 0.000 | 0.00 | 7.1 |
| 5.4 | 3.01 | 3.02 | 2.95 | 0.00 | -0.01 | -0.03 | 0.00 | 0.00 | 0.00 | 0.00 | 0.00 | 0.00 | 1.731 | 0.000 | 0.00 | 7.2 |
| 5.5 | 3.03 | 3.05 | 2.97 | 0.00 | -0.01 | -0.03 | 0.00 | 0.00 | 0.00 | 0.00 | 0.00 | 0.00 | 1.736 | 0.000 | 0.00 | 7.2 |
| 5.6 | 3.05 | 3.07 | 2.99 | 0.00 | -0.01 | -0.03 | 0.00 | 0.00 | 0.00 | 0.00 | 0.00 | 0.00 | 1.742 | 0.000 | 0.00 | 7.3 |
| 5.7 | 3.07 | 3.09 | 3.01 | 0.00 | -0.01 | -0.03 | 0.00 | 0.00 | 0.00 | 0.00 | 0.00 | 0.00 | 1.749 | 0.000 | 0.00 | 7.4 |
| 5.8 | 3.09 | 3.11 | 3.04 | 0.00 | -0.01 | -0.03 | 0.00 | 0.00 | 0.00 | 0.00 | 0.00 | 0.00 | 1.755 | 0.000 | 0.00 | 7.5 |
| 5.9 | 3.12 | 3.14 | 3.06 | 0.00 | -0.01 | -0.03 | 0.00 | 0.00 | 0.00 | 0.00 | 0.00 | 0.00 | 1.762 | 0.000 | 0.00 | 7.6 |
| 6.0 | 3.14 | 3.17 | 3.09 | 0.00 | -0.01 | -0.03 | 0.00 | 0.00 | 0.00 | 0.00 | 0.00 | 0.00 | 1.770 | 0.000 | 0.00 | 7.7 |
| 6.1 | 3.17 | 3.20 | 3.11 | 0.00 | -0.01 | -0.03 | 0.00 | 0.00 | 0.00 | 0.00 | 0.00 | 0.00 | 1.778 | 0.000 | 0.00 | 7.8 |
| 6.2 | 3.20 | 3.23 | 3.15 | 0.00 | -0.01 | -0.03 | 0.00 | 0.00 | 0.00 | 0.00 | 0.00 | 0.00 | 1.787 | 0.000 | 0.00 | 8.0 |
| 6.3 | 3.23 | 3.27 | 3.18 | 0.00 | -0.01 | -0.03 | 0.00 | 0.00 | 0.00 | 0.00 | 0.00 | 0.00 | 1.796 | 0.000 | 0.02 | 8.1 |
| 6.4 | 3.27 | 3.31 | 3.22 | 0.00 | -0.01 | -0.03 | 0.00 | 0.00 | 0.00 | 0.00 | 0.00 | 0.00 | 1.807 | 0.001 | 0.05 | 8.3 |
| 6.5 | 3.31 | 3.35 | 3.26 | 0.00 | -0.01 | -0.03 | 0.00 | 0.01 | 0.01 | 0.00 | 0.00 | 0.00 | 1.818 | 0.002 | 0.11 | 8.4 |
| 6.6 | 3.35 | 3.40 | 3.31 | -0.01 | -0.02 | -0.03 | 0.01 | 0.02 | 0.02 | 0.01 | 0.00 | 0.01 | 1.831 | 0.004 | 0.28 | 8.6 |
| 6.7 | 3.39 | 3.44 | 3.36 | -0.01 | -0.02 | -0.04 | 0.02 | 0.03 | 0.03 | 0.01 | 0.00 | 0.01 | 1.844 | 0.007 | 0.47 | 8.8 |
| 6.8 | 3.44 | 3.50 | 3.41 | -0.01 | -0.02 | -0.04 | 0.03 | 0.04 | 0.06 | 0.01 | 0.00 | 0.01 | 1.858 | 0.011 | 0.77 | 9.0 |
| 6.9 | 3.50 | 3.56 | 3.46 | -0.02 | -0.03 | -0.05 | 0.04 | 0.06 | 0.08 | 0.01 | 0.00 | 0.00 | 1.872 | 0.016 | 1.15 | 9.2 |
| 7.0 | 3.55 | 3.62 | 3.50 | -0.02 | -0.03 | -0.05 | 0.07 | 0.09 | 0.11 | 0.01 | 0.00 | 0.00 | 1.887 | 0.023 | 1.67 | 9.4 |
| 7.1 | 3.61 | 3.69 | 3.56 | -0.03 | -0.03 | -0.05 | 0.09 | 0.12 | 0.15 | 0.01 | -0.01 | -0.01 | 1.902 | 0.032 | 2.28 | 9.7 |
| 7.2 | 3.65 | 3.75 | 3.60 | -0.03 | -0.03 | -0.05 | 0.13 | 0.16 | 0.19 | 0.00 | -0.02 | -0.02 | 1.915 | 0.042 | 3.04 | 9.9 |
| 7.3 | 3.71 | 3.81 | 3.65 | -0.04 | -0.03 | -0.04 | 0.16 | 0.21 | 0.23 | 0.00 | -0.02 | -0.02 | 1.930 | 0.052 | 3.82 | 10.1 |
| 7.4 | 3.76 | 3.88 | 3.70 | -0.05 | -0.02 | -0.03 | 0.18 | 0.27 | 0.27 | -0.01 | -0.02 | -0.02 | 1.945 | 0.062 | 4.63 | 10.3 |
| 7.5 | 3.84 | 3.95 | 3.76 | -0.05 | -0.01 | -0.01 | 0.22 | 0.34 | 0.34 | -0.02 | -0.02 | -0.01 | 1.963 | 0.076 | 5.82 | 10.6 |
| 7.6 | 3.92 | 4.00 | 3.80 | -0.05 | -0.01 | -0.01 | 0.27 | 0.42 | 0.38 | -0.03 | -0.01 | 0.01 | 1.979 | 0.090 | 6.95 | 10.9 |
| 7.7 | 4.01 | 4.06 | 3.88 | -0.04 | -0.02 | -0.02 | 0.36 | 0.51 | 0.45 | -0.04 | -0.01 | 0.02 | 1.999 | 0.110 | 8.61 | 11.2 |
| 7.8 | 4.07 | 4.09 | 3.92 | -0.02 | -0.03 | -0.01 | 0.49 | 0.64 | 0.64 | -0.03 | -0.01 | 0.05 | 2.013 | 0.146 | 11.56 | 11.5 |
| 7.9 | 4.07 | 4.09 | 3.86 | -0.03 | -0.02 | -0.07 | 0.61 | 0.75 | 0.76 | -0.02 | -0.01 | 0.10 | 2.009 | 0.176 | 14.07 | 11.6 |
| 8.0 | 4.10 | 4.14 | 3.77 | -0.01 | -0.03 | -0.15 | 0.66 | 0.81 | 0.82 | -0.04 | 0.00 | 0.05 | 2.009 | 0.190 | 15.41 | 11.6 |
| 8.1 | 4.12 | 4.12 | 3.82 | -0.05 | -0.05 | -0.15 | 0.82 | 1.02 | 0.83 | 0.01 | -0.01 | -0.04 | 2.017 | 0.220 | 18.07 | 11.8 |
| 8.2 | 4.12 | 4.08 | 3.83 | -0.06 | -0.05 | -0.10 | 0.93 | 1.11 | 0.88 | -0.02 | -0.03 | -0.05 | 2.017 | 0.241 | 20.04 | 11.9 |
| 8.3 | 4.07 | 4.00 | 3.82 | -0.08 | -0.08 | -0.05 | 1.02 | 1.26 | 1.00 | -0.05 | -0.04 | -0.07 | 2.009 | 0.272 | 22.90 | 12.0 |
| 8.4 | 4.09 | 3.91 | 3.81 | -0.07 | -0.07 | -0.08 | 1.16 | 1.29 | 1.10 | -0.06 | -0.13 | 0.02 | 2.006 | 0.294 | 25.07 | 12.0 |
| 8.5 | 3.93 | 3.80 | 3.60 | -0.10 | 0.05 | -0.12 | 1.28 | 1.29 | 1.11 | -0.07 | -0.12 | -0.03 | 1.968 | 0.311 | 26.76 | 11.6 |
| 8.6 | 3.84 | 3.83 | 3.67 | -0.13 | 0.09 | -0.11 | 1.33 | 1.30 | 1.06 | -0.13 | -0.05 | -0.06 | 1.970 | 0.312 | 27.22 | 11.6 |
| 8.7 | 3.76 | 3.79 | 3.74 | -0.09 | 0.04 | -0.10 | 1.26 | 1.40 | 1.15 | -0.18 | 0.01 | -0.10 | 1.967 | 0.323 | 28.46 | 11.7 |
| 8.8 | 3.72 | 3.63 | 3.61 | 0.00 | 0.00 | -0.01 | 1.29 | 1.43 | 1.24 | -0.24 | 0.02 | -0.12 | 1.941 | 0.340 | 30.30 | 11.5 |
| 8.9 | 3.73 | 3.64 | 3.63 | 0.04 | -0.04 | -0.01 | 1.24 | 1.42 | 1.22 | -0.20 | -0.01 | -0.03 | 1.943 | 0.333 | 30.02 | 11.4 |
| 9.0 | 3.84 | 3.60 | 3.60 | 0.07 | -0.05 | -0.02 | 1.36 | 1.44 | 1.36 | -0.24 | -0.05 | -0.03 | 1.951 | 0.355 | 32.40 | 11.7 |
| 9.1 | 3.67 | 3.49 | 3.55 | 0.18 | -0.03 | -0.02 | 1.40 | 1.39 | 1.34 | -0.17 | -0.14 | 0.04 | 1.923 | 0.359 | 33.08 | 11.3 |
| 9.2 | 3.62 | 3.58 | 3.49 | 0.18 | 0.12 | -0.10 | 1.39 | 1.30 | 1.45 | -0.09 | -0.12 | 0.04 | 1.922 | 0.359 | 33.45 | 11.3 |
| 9.3 | 3.55 | 3.65 | 3.29 | 0.13 | 0.18 | -0.13 | 1.35 | 1.35 | 1.50 | -0.06 | 0.00 | -0.04 | 1.906 | 0.368 | 34.66 | 11.2 |
| 9.4 | 3.53 | 3.63 | 3.06 | 0.12 | 0.07 | -0.11 | 1.33 | 1.50 | 1.39 | -0.06 | 0.06 | 0.01 | 1.883 | 0.373 | 35.55 | 10.9 |
| 9.5 | 3.54 | 3.53 | 3.08 | 0.12 | 0.02 | -0.15 | 1.23 | 1.54 | 1.13 | -0.13 | 0.08 | -0.01 | 1.872 | 0.347 | 33.37 | 10.5 |
| 9.6 | 3.73 | 3.51 | 3.25 | 0.22 | 0.00 | -0.16 | 1.24 | 1.50 | 1.07 | -0.13 | 0.03 | -0.05 | 1.900 | 0.334 | 32.52 | 10.8 |
| 9.7 | 3.69 | 3.55 | 3.24 | 0.26 | 0.00 | -0.19 | 1.34 | 1.52 | 1.10 | -0.01 | 0.01 | -0.03 | 1.900 | 0.348 | 34.18 | 10.9 |
| 9.8 | 3.74 | 3.49 | 3.32 | 0.25 | 0.01 | -0.22 | 1.37 | 1.58 | 0.99 | 0.08 | 0.02 | -0.11 | 1.907 | 0.344 | 34.20 | 11.0 |
| 9.9 | 3.71 | 3.33 | 3.38 | 0.13 | -0.01 | -0.17 | 1.35 | 1.42 | 0.92 | 0.09 | 0.05 | -0.14 | 1.892 | 0.325 | 32.62 | 10.6 |
| 10.0 | 3.80 | 3.55 | 3.55 | 0.18 | -0.03 | -0.17 | 1.38 | 1.35 | 0.88 | 0.08 | 0.02 | -0.15 | 1.932 | 0.311 | 31.55 | 11.1 |
| 10.1 | 3.83 | 3.69 | 3.68 | 0.14 | 0.01 | -0.18 | 1.44 | 1.45 | 1.00 | 0.18 | 0.00 | -0.17 | 1.960 | 0.331 | 33.90 | 11.6 |
| 10.2 | 3.93 | 3.66 | 3.75 | 0.03 | -0.01 | -0.16 | 1.38 | 1.46 | 1.02 | 0.15 | 0.08 | -0.20 | 1.972 | 0.326 | 33.75 | 11.8 |
| 10.3 | 4.05 | 3.80 | 3.92 | 0.01 | -0.12 | -0.18 | 1.51 | 1.59 | 1.10 | 0.11 | 0.05 | -0.20 | 2.011 | 0.349 | 36.39 | 12.5 |
| 10.4 | 4.08 | 3.74 | 3.87 | -0.02 | -0.05 | -0.10 | 1.61 | 1.53 | 1.22 | 0.06 | -0.02 | -0.26 | 2.007 | 0.362 | 38.15 | 12.5 |
| 10.5 | 4.15 | 3.83 | 3.92 | -0.01 | -0.03 | -0.14 | 1.84 | 1.70 | 1.35 | 0.10 | 0.02 | -0.21 | 2.032 | 0.400 | 42.61 | 13.1 |
| 10.6 | 4.04 | 3.85 | 3.99 | 0.02 | -0.10 | -0.18 | 1.93 | 1.81 | 1.37 | 0.10 | 0.00 | -0.37 | 2.033 | 0.419 | 45.00 | 13.3 |
| 10.7 | 4.03 | 3.71 | 4.09 | -0.04 | -0.09 | -0.04 | 2.10 | 1.94 | 1.50 | 0.09 | -0.05 | -0.44 | 2.037 | 0.453 | 49.18 | 13.7 |
| 10.8 | 4.14 | 3.68 | 4.10 | -0.10 | -0.08 | 0.08 | 2.03 | 1.79 | 1.67 | 0.06 | -0.12 | -0.35 | 2.043 | 0.448 | 49.07 | 13.7 |
| 10.9 | 4.18 | 3.89 | 4.05 | -0.18 | 0.03 | 0.12 | 2.48 | 1.87 | 1.83 | -0.03 | -0.07 | -0.32 | 2.070 | 0.498 | 55.02 | 14.5 |
| 11.0 | 3.84 | 3.85 | 3.99 | 0.02 | -0.03 | 0.05 | 2.47 | 2.06 | 1.86 | -0.13 | -0.05 | -0.32 | 2.041 | 0.522 | 58.18 | 14.3 |
| 11.1 | 3.81 | 3.93 | 4.19 | 0.01 | -0.05 | 0.18 | 2.53 | 2.19 | 2.00 | -0.09 | -0.10 | -0.36 | 2.067 | 0.541 | 60.87 | 14.9 |
| 11.2 | 3.69 | 3.86 | 4.00 | 0.13 | -0.09 | 0.25 | 2.55 | 2.36 | 2.29 | -0.14 | -0.01 | -0.23 | 2.048 | 0.586 | 66.56 | 15.1 |
| 11.3 | 3.89 | 3.86 | 4.04 | 0.12 | -0.11 | 0.16 | 2.51 | 2.32 | 2.18 | 0.00 | -0.14 | -0.08 | 2.062 | 0.567 | 64.91 | 15.0 |
| 11.4 | 3.68 | 3.87 | 3.94 | 0.11 | -0.03 | 0.11 | 2.84 | 2.45 | 2.21 | -0.03 | -0.24 | -0.11 | 2.050 | 0.610 | 70.48 | 15.3 |
| 11.5 | 3.58 | 3.92 | 4.11 | 0.19 | 0.05 | 0.03 | 2.83 | 2.54 | 2.27 | 0.02 | -0.08 | -0.25 | 2.062 | 0.617 | 71.92 | 15.5 |
| 11.6 | 3.44 | 3.81 | 3.93 | 0.12 | 0.01 | 0.07 | 2.70 | 2.69 | 2.54 | 0.02 | -0.05 | -0.22 | 2.036 | 0.649 | 76.31 | 15.6 |
| 11.7 | 3.42 | 3.63 | 3.84 | 0.16 | -0.05 | 0.09 | 2.66 | 2.89 | 2.63 | 0.05 | -0.15 | -0.39 | 2.021 | 0.674 | 79.95 | 15.7 |
| 11.8 | 3.70 | 3.67 | 3.90 | 0.19 | 0.10 | 0.18 | 2.90 | 2.96 | 2.69 | 0.22 | -0.16 | -0.36 | 2.059 | 0.693 | 82.82 | 16.3 |
| 11.9 | 3.57 | 3.55 | 3.92 | 0.06 | 0.03 | 0.27 | 3.21 | 3.15 | 3.16 | 0.31 | -0.06 | -0.37 | 2.066 | 0.768 | 92.68 | 17.4 |
| 12.0 | 3.23 | 3.27 | 3.40 | -0.12 | 0.00 | 0.43 | 3.19 | 3.09 | 3.11 | 0.11 | -0.12 | -0.25 | 1.981 | 0.790 | 96.12 | 16.8 |
| 12.1 | 3.17 | 3.19 | 3.49 | -0.11 | 0.15 | 0.48 | 3.09 | 3.10 | 2.84 | 0.11 | -0.14 | -0.07 | 1.967 | 0.765 | 93.86 | 16.3 |
| 12.2 | 3.19 | 3.26 | 3.41 | -0.07 | 0.07 | 0.37 | 3.22 | 3.29 | 3.34 | 0.09 | -0.08 | -0.13 | 1.991 | 0.825 | 102.02 | 17.4 |
| 12.3 | 3.07 | 3.15 | 3.29 | -0.09 | 0.04 | 0.32 | 3.36 | 3.34 | 3.07 | 0.08 | -0.03 | -0.09 | 1.964 | 0.829 | 103.31 | 17.1 |
| 12.4 | 3.25 | 3.27 | 3.56 | -0.07 | 0.10 | 0.36 | 3.42 | 3.50 | 3.28 | -0.07 | -0.08 | -0.06 | 2.017 | 0.843 | 105.98 | 17.9 |
| 12.5 | 2.86 | 3.07 | 3.21 | -0.08 | 0.11 | 0.37 | 3.49 | 3.61 | 3.43 | 0.11 | -0.17 | -0.04 | 1.961 | 0.895 | 113.38 | 18.1 |
| 12.6 | 2.95 | 2.95 | 3.14 | -0.13 | 0.15 | 0.37 | 3.44 | 3.64 | 3.56 | -0.10 | -0.18 | 0.13 | 1.958 | 0.905 | 115.63 | 18.2 |
| 12.7 | 2.82 | 2.82 | 2.96 | 0.07 | 0.20 | 0.30 | 3.61 | 3.67 | 3.30 | -0.04 | -0.02 | 0.18 | 1.925 | 0.916 | 117.86 | 18.1 |
| 12.8 | 2.51 | 2.36 | 2.70 | 0.03 | 0.25 | 0.18 | 3.60 | 3.69 | 3.39 | -0.03 | -0.07 | 0.15 | 1.856 | 0.960 | 124.49 | 18.3 |
| 12.9 | 2.30 | 2.29 | 2.78 | -0.10 | 0.18 | 0.21 | 3.37 | 3.71 | 3.51 | 0.02 | 0.01 | 0.13 | 1.838 | 0.961 | 125.60 | 18.2 |
| 13.0 | 2.31 | 2.06 | 2.45 | 0.00 | 0.11 | 0.31 | 3.68 | 3.79 | 3.46 | -0.08 | 0.06 | 0.08 | 1.812 | 1.006 | 132.50 | 18.8 |
| 13.1 | 1.84 | 1.83 | 2.59 | 0.00 | 0.09 | 0.27 | 3.68 | 3.55 | 3.45 | -0.09 | 0.04 | 0.21 | 1.762 | 1.009 | 134.02 | 18.6 |
| 13.2 | 2.15 | 1.95 | 2.51 | 0.09 | 0.07 | 0.11 | 3.61 | 3.57 | 3.88 | 0.00 | 0.03 | 0.23 | 1.802 | 1.023 | 136.82 | 19.0 |
| 13.3 | 1.78 | 1.69 | 2.24 | -0.04 | 0.13 | 0.14 | 3.80 | 3.65 | 3.60 | -0.11 | 0.01 | 0.27 | 1.739 | 1.059 | 142.80 | 19.4 |
| 13.4 | 1.76 | 1.91 | 2.27 | 0.17 | 0.07 | -0.04 | 3.60 | 3.43 | 3.75 | -0.01 | 0.05 | 0.13 | 1.744 | 1.030 | 139.85 | 18.8 |
| 13.5 | 1.78 | 1.77 | 2.19 | 0.03 | 0.23 | 0.05 | 3.35 | 3.43 | 3.68 | 0.03 | -0.06 | 0.21 | 1.717 | 1.015 | 138.95 | 18.4 |
| 13.6 | 1.75 | 1.50 | 1.84 | 0.05 | 0.12 | 0.01 | 3.24 | 3.44 | 3.70 | 0.03 | 0.09 | 0.11 | 1.666 | 1.038 | 143.15 | 18.6 |
| 13.7 | 1.58 | 1.45 | 1.86 | 0.12 | 0.16 | 0.08 | 3.20 | 3.25 | 3.52 | 0.11 | -0.04 | 0.05 | 1.633 | 1.018 | 141.37 | 18.1 |
| 13.8 | 1.55 | 1.38 | 1.66 | -0.11 | 0.20 | 0.09 | 3.30 | 3.05 | 3.60 | 0.11 | 0.08 | 0.17 | 1.610 | 1.030 | 144.08 | 18.2 |
| 13.9 | 1.51 | 1.41 | 1.48 | -0.04 | 0.05 | 0.10 | 3.44 | 3.15 | 3.71 | 0.01 | 0.12 | -0.02 | 1.613 | 1.065 | 149.98 | 18.9 |
| 14.0 | 1.38 | 1.44 | 1.49 | -0.16 | 0.24 | 0.09 | 3.20 | 2.93 | 3.45 | -0.06 | 0.08 | 0.23 | 1.571 | 1.016 | 144.12 | 17.8 |
| 14.1 | 1.41 | 1.53 | 1.24 | 0.05 | 0.09 | -0.07 | 3.16 | 2.96 | 3.37 | -0.15 | 0.24 | 0.14 | 1.558 | 1.016 | 145.17 | 17.7 |
| 14.2 | 1.38 | 1.42 | 1.39 | 0.14 | 0.00 | 0.09 | 3.09 | 3.23 | 3.20 | -0.10 | 0.15 | 0.19 | 1.559 | 1.018 | 146.52 | 17.8 |
| 14.3 | 1.20 | 1.49 | 1.36 | 0.00 | 0.06 | -0.08 | 3.08 | 3.07 | 3.27 | 0.00 | 0.07 | 0.22 | 1.544 | 1.017 | 147.41 | 17.7 |
| 14.4 | 1.15 | 1.22 | 1.23 | 0.01 | 0.06 | -0.09 | 2.87 | 3.00 | 3.21 | -0.02 | 0.13 | 0.12 | 1.493 | 1.014 | 148.00 | 17.5 |
| 14.5 | 1.19 | 1.31 | 1.20 | 0.14 | 0.11 | -0.11 | 3.05 | 3.13 | 3.24 | -0.05 | 0.09 | 0.04 | 1.518 | 1.035 | 152.05 | 18.1 |
| 14.6 | 1.30 | 1.13 | 1.05 | 0.06 | 0.06 | -0.04 | 2.85 | 3.07 | 3.13 | -0.03 | 0.19 | -0.03 | 1.482 | 1.018 | 150.61 | 17.6 |
| 14.7 | 1.27 | 1.25 | 1.09 | 0.18 | 0.08 | 0.07 | 2.84 | 3.09 | 3.06 | -0.12 | 0.24 | 0.04 | 1.488 | 1.007 | 150.04 | 17.4 |
| 14.8 | 1.29 | 0.86 | 0.88 | 0.13 | 0.01 | 0.03 | 2.89 | 2.93 | 2.97 | 0.03 | 0.24 | 0.00 | 1.434 | 1.022 | 153.33 | 17.7 |
| 14.9 | 1.28 | 1.00 | 1.00 | 0.18 | -0.09 | -0.02 | 2.80 | 2.72 | 2.82 | -0.04 | 0.23 | 0.05 | 1.429 | 0.973 | 146.97 | 16.6 |
| 15.0 | 1.24 | 1.03 | 1.00 | 0.22 | -0.04 | -0.03 | 2.94 | 2.82 | 2.85 | 0.11 | 0.12 | 0.04 | 1.442 | 0.995 | 151.23 | 17.1 |
| 15.1 | 1.07 | 0.90 | 0.84 | 0.08 | -0.07 | 0.02 | 2.90 | 2.76 | 2.80 | 0.17 | 0.21 | 0.05 | 1.399 | 1.009 | 154.42 | 17.4 |
| 15.2 | 1.09 | 0.96 | 0.91 | 0.07 | -0.08 | -0.03 | 2.94 | 2.72 | 2.69 | 0.22 | 0.16 | 0.03 | 1.403 | 0.991 | 152.73 | 16.9 |
| 15.3 | 0.94 | 0.81 | 0.86 | -0.07 | -0.10 | 0.02 | 2.82 | 2.72 | 2.63 | 0.18 | 0.14 | 0.04 | 1.365 | 0.997 | 154.63 | 17.1 |
| 15.4 | 0.99 | 0.84 | 0.93 | -0.07 | -0.11 | -0.03 | 2.74 | 2.63 | 2.42 | 0.07 | 0.12 | 0.00 | 1.355 | 0.958 | 149.52 | 16.1 |
| 15.5 | 0.75 | 0.75 | 0.97 | -0.03 | -0.18 | 0.08 | 2.73 | 2.41 | 2.40 | 0.05 | 0.17 | 0.01 | 1.316 | 0.954 | 149.80 | 16.1 |
| 15.6 | 0.80 | 0.79 | 0.97 | 0.00 | -0.14 | -0.02 | 2.47 | 2.41 | 2.47 | 0.05 | -0.01 | 0.04 | 1.313 | 0.934 | 147.66 | 15.6 |
| 15.7 | 0.97 | 0.98 | 1.04 | 0.03 | -0.12 | 0.05 | 2.53 | 2.33 | 2.41 | 0.04 | 0.07 | 0.05 | 1.345 | 0.901 | 143.39 | 14.8 |
| 15.8 | 0.90 | 0.98 | 1.01 | 0.02 | -0.10 | -0.03 | 2.52 | 2.30 | 2.41 | 0.09 | 0.06 | 0.06 | 1.334 | 0.903 | 144.60 | 14.8 |
| 15.9 | 0.90 | 0.90 | 0.97 | -0.04 | -0.14 | -0.02 | 2.48 | 2.40 | 2.53 | 0.06 | 0.09 | 0.06 | 1.335 | 0.925 | 148.99 | 15.4 |
| 16.0 | 0.96 | 0.97 | 1.03 | 0.01 | -0.17 | -0.02 | 2.49 | 2.31 | 2.32 | 0.05 | 0.03 | 0.01 | 1.334 | 0.891 | 144.41 | 14.5 |
| 16.5 | 0.85 | 1.03 | 1.03 | -0.07 | -0.18 | 0.00 | 2.32 | 2.37 | 2.54 | 0.09 | -0.12 | 0.05 | 1.335 | 0.902 | 150.91 | 14.8 |
| 17.0 | 0.95 | 0.76 | 0.95 | 0.09 | -0.03 | -0.03 | 2.28 | 2.61 | 2.37 | 0.04 | -0.11 | -0.01 | 1.316 | 0.920 | 158.53 | 15.2 |
| 17.5 | 0.74 | 0.76 | 0.79 | 0.10 | -0.04 | -0.03 | 2.38 | 2.46 | 2.51 | 0.16 | 0.00 | -0.05 | 1.290 | 0.950 | 168.42 | 16.1 |
| 18.0 | 0.68 | 0.53 | 0.67 | -0.11 | 0.07 | 0.13 | 2.44 | 2.32 | 2.36 | 0.16 | -0.03 | 0.01 | 1.242 | 0.957 | 174.53 | 16.4 |
| 18.5 | 0.42 | 0.47 | 0.47 | -0.21 | -0.01 | -0.03 | 2.48 | 2.23 | 2.64 | 0.06 | -0.03 | 0.15 | 1.214 | 1.010 | 189.33 | 18.0 |
| 19.0 | 0.17 | 0.28 | 0.20 | -0.15 | 0.04 | -0.01 | 2.39 | 2.31 | 2.45 | -0.09 | 0.07 | 0.14 | 1.141 | 1.044 | 200.98 | 19.6 |
| 19.5 | 0.10 | 0.21 | 0.05 | -0.10 | -0.10 | -0.01 | 2.11 | 2.10 | 2.21 | -0.07 | 0.02 | 0.05 | 1.064 | 1.006 | 198.77 | 19.3 |
| 20.0 | 0.11 | 0.00 | -0.13 | 0.04 | -0.11 | 0.01 | 2.21 | 1.97 | 2.06 | -0.05 | -0.02 | 0.06 | 1.019 | 1.021 | 207.04 | 20.5 |
| 20.5 | -0.30 | 0.00 | -0.22 | -0.09 | 0.06 | -0.07 | 1.92 | 1.77 | 1.85 | -0.05 | -0.06 | 0.07 | 0.916 | 1.007 | 209.16 | 21.8 |
| 21.0 | -0.29 | -0.07 | -0.15 | -0.04 | 0.05 | -0.01 | 1.63 | 1.64 | 1.55 | -0.02 | -0.03 | -0.02 | 0.852 | 0.945 | 201.18 | 21.2 |
| 21.5 | -0.28 | -0.18 | -0.23 | 0.02 | 0.06 | -0.01 | 1.45 | 1.41 | 1.32 | -0.07 | 0.03 | -0.03 | 0.769 | 0.906 | 197.41 | 22.1 |
| 22.0 | -0.21 | -0.13 | -0.15 | -0.03 | 0.00 | -0.03 | 1.22 | 1.27 | 1.27 | -0.03 | -0.01 | 0.00 | 0.742 | 0.844 | 188.24 | 20.8 |
| 22.5 | -0.20 | -0.08 | -0.19 | 0.00 | 0.01 | 0.00 | 1.23 | 1.23 | 1.19 | 0.00 | 0.05 | 0.01 | 0.731 | 0.832 | 189.73 | 20.8 |
| 23.0 | -0.15 | -0.10 | -0.09 | 0.00 | 0.00 | 0.01 | 1.07 | 1.21 | 1.11 | 0.00 | 0.03 | 0.00 | 0.713 | 0.789 | 183.98 | 19.9 |
| 23.5 | -0.13 | -0.07 | -0.06 | 0.01 | 0.03 | 0.00 | 1.01 | 1.06 | 1.04 | -0.03 | -0.01 | 0.02 | 0.690 | 0.751 | 178.78 | 19.3 |
| 24.0 | -0.08 | 0.00 | -0.12 | -0.02 | 0.04 | -0.02 | 0.97 | 1.03 | 0.97 | 0.00 | 0.01 | 0.02 | 0.680 | 0.726 | 176.53 | 18.9 |
| 24.5 | -0.09 | -0.07 | -0.08 | -0.02 | -0.03 | -0.03 | 0.89 | 1.05 | 0.94 | -0.05 | 0.01 | -0.01 | 0.664 | 0.722 | 179.38 | 19.4 |
| 25.0 | -0.06 | -0.08 | -0.05 | -0.02 | -0.01 | -0.02 | 0.81 | 0.91 | 0.88 | -0.05 | -0.02 | -0.02 | 0.633 | 0.683 | 173.07 | 19.3 |

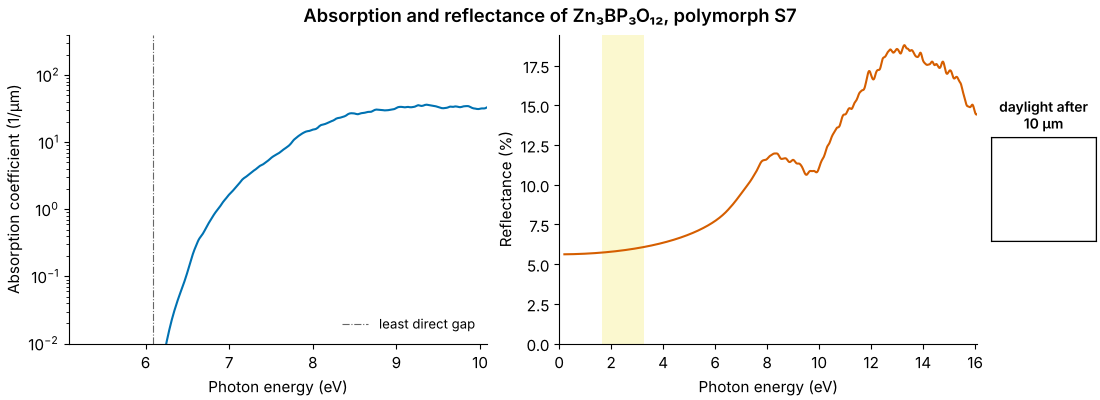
The absorption coefficient of the mean permittivity (left), and the reflectance face on as a mean over polarisations, smoothed by 0.05 eV (middle), moved up by 1.41 eV to HSE06's gap. Yellow marks the visible range. The square is the colour of daylight after 10 µm of the crystal, with no loss to reflection.

Daylight that has passed 10 µm of the crystal has the CIELAB coordinates L* 100, a* 0, b* 0, which is colourless. With no shift it has L* 100, a* 0, b* 0, which is colourless. Daylight and the eye are the CIE's standards, D65 and the observer of 1931.

These are the most prominent peaks of the mean ε₂ between bands below 16 eV, after smoothing by 0.1 eV. The shares are those of the transitions within 0.25 eV of each, by the shells on which they start and end.

| Energy (eV) | ε₂ | Largest shares |
| --- | --- | --- |
| 12.76 | 3.60 | O p → O p 24%, O p → Zn p 10% and O p → P p 9% |

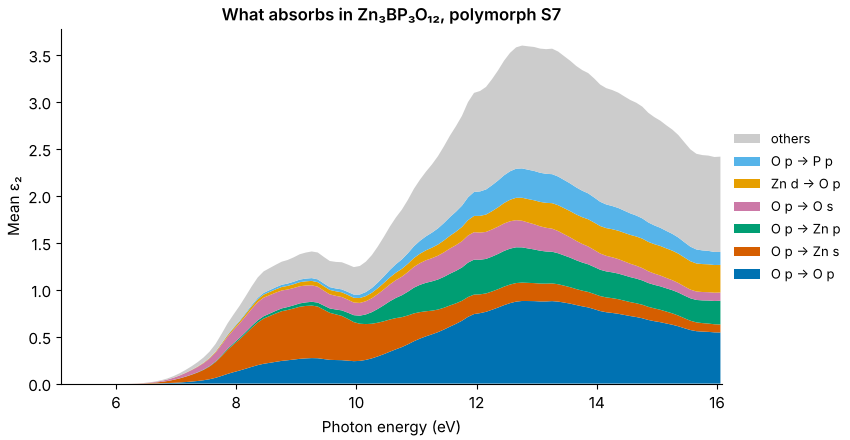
The mean ε₂, moved up by 1.41 eV to HSE06's gap, smoothed by 0.1 eV and split by the shells on which its transitions start and end. The shares are those at the coarser mesh's points, by the states' weights in the atoms' spheres.

#### Energy loss and films

A fast electron loses energy in proportion to −Im(1/ε), which peaks at a plasmon, where ε₁ passes through zero. A peak at which ε₁ stays far from zero comes from transitions between bands, and the main plasmon can lie above the range shown. Local fields, which are left out, move such peaks, and transitions above 30 eV count here only by their static part. The curve is highest near the end of its range, and isn't reliable there, since local fields can damp such a rise strongly and the calculated bands are running out.

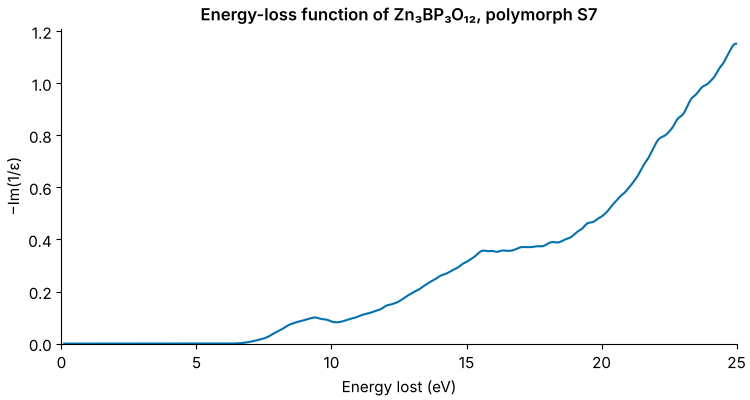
The loss function of the mean permittivity, as fast electrons would see it at small angles, moved up by 1.41 eV to HSE06's gap, smoothed by 0.1 eV.

A free-standing film of thickness d passes the share |(1 − r²) e^(iδ) / (1 − r² e^(2iδ))|² of the light, with r = (√ε − 1)/(√ε + 1) and δ = 2π √ε d/λ. The table gives it in %, for the mean permittivity.

| Wavelength (nm) | 50 nm | 200 nm | 1000 nm |
| --- | --- | --- | --- |
| 193 | 98.2 | 82.5 | 78.5 |
| 248 | 82.2 | 87.0 | 89.8 |
| 355 | 78.3 | 95.8 | 81.7 |
| 405 | 80.0 | 81.3 | 94.7 |
| 486 | 83.1 | 82.5 | 88.5 |
| 589 | 86.7 | 97.1 | 79.7 |
| 656 | 88.6 | 100.0 | 99.8 |
| 1064 | 94.8 | 81.6 | 99.2 |
| 1550 | 97.4 | 80.8 | 97.9 |
| 2500 | 99.0 | 88.2 | 85.9 |

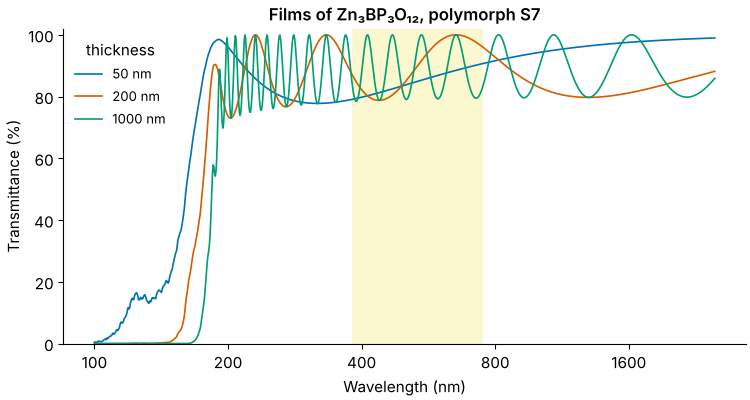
The transmittance of free-standing films of fine grains, with their interference fringes, moved up by 1.41 eV to HSE06's gap. Yellow marks the visible range.

#### Refractive index

Under the gap the principal indices are the roots of the tensor's eigenvalues, and the birefringence is the greatest less the least. The lattice's part, which lowers the index in the infrared, is left out.

| Wavelength (nm) | Least | Middle | Greatest | Mean | Birefringence |
| --- | --- | --- | --- | --- | --- |
| 248 | 1.696 | 1.715 | 1.721 | 1.711 | 0.024 |
| 355 | 1.648 | 1.664 | 1.668 | 1.660 | 0.021 |
| 405 | 1.638 | 1.655 | 1.658 | 1.650 | 0.020 |
| 486 | 1.629 | 1.645 | 1.649 | 1.641 | 0.019 |
| 589 | 1.623 | 1.639 | 1.642 | 1.635 | 0.019 |
| 656 | 1.621 | 1.636 | 1.639 | 1.632 | 0.019 |
| 1064 | 1.614 | 1.629 | 1.632 | 1.625 | 0.018 |
| 1550 | 1.612 | 1.627 | 1.630 | 1.623 | 0.018 |
| 2500 | 1.611 | 1.626 | 1.629 | 1.622 | 0.018 |
| 5000 | 1.611 | 1.626 | 1.629 | 1.622 | 0.018 |

The Abbe number is (n₅₈₉ − 1)/(n₄₈₆ − n₆₅₆) = 0.6346/0.00910 = 70. Infrared phonons and excitons, which are missing, would both lower it.

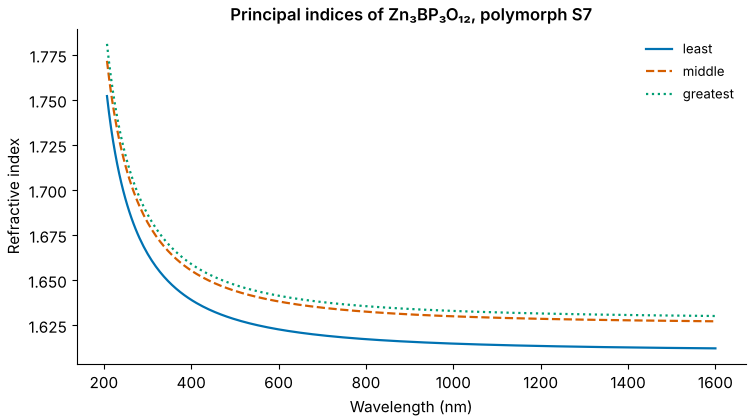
The three principal refractive indices where the crystal doesn't absorb by direct transitions, moved up by 1.41 eV to HSE06's gap. The lattice's part is left out.

Up to 4.56 eV the mean permittivity fits Sellmeier's form n² = 1.5621 + 1.0671 λ²/(λ² − 0.01336), with λ in µm, and misses by 6.4e-05 as a root mean square. From it come the group index, n − λ dn/dλ, and the dispersion of the group velocity, λ³/(2πc²) d²n/dλ². The lattice's part, which turns the dispersion negative in the infrared, is left out.

| Wavelength (nm) | Index | Group index | Dispersion (fs²/mm) |
| --- | --- | --- | --- |
| 355 | 1.660 | 1.745 | 183 |
| 405 | 1.650 | 1.713 | 148 |
| 486 | 1.641 | 1.682 | 114 |
| 589 | 1.635 | 1.662 | 89 |
| 656 | 1.632 | 1.654 | 78 |
| 1064 | 1.625 | 1.633 | 45 |
| 1550 | 1.623 | 1.627 | 31 |
| 2500 | 1.622 | 1.624 | 19 |

#### Excitons

The gap is indirect, so this is the exciton between the two band edges, and not the one that light makes directly. The band structure's run gave the edges' curvatures along x, y and z, as inverse masses in units of the free electron's: 0.168, 0.278, 0.136 for holes and 2.047, 2.299, 1.953 for electrons. Their means are 0.194 and 2.100, so the reduced mass is μ = 1/(0.194 + 2.100) = 0.436. With the electronic permittivity ε = 2.63, the hydrogen model binds an exciton by 13.606 eV × μ/ε² = 858 meV, at a radius of 0.529 Å × ε/μ = 3.2 Å. That radius is under 8 Å, the least at which the model is trusted here, so the number only says that the exciton is tightly bound.

#### Error bars

Each value was found again from the coarser mesh's spectrum, and with the gap raised by its own error bar. Its error bar is the root of the sum of the two changes' squares. That covers the sampling of the Brillouin zone alone. The last column has each value with r²SCAN+rVV10's own gap, and so shows how much it hangs on the functional. Neither covers excitons, local fields or the lattice's motion.

|  | Finer mesh | Coarser mesh | Gap raised by its error bar | ± | With no shift |
| --- | --- | --- | --- | --- | --- |
| Mean electronic permittivity after the shift | 2.629 | 2.629 | 2.628 | 0.002 | 2.816 |
| Least principal permittivity | 2.594 | 2.594 | 2.592 | 0.002 | 2.774 |
| Greatest principal permittivity | 2.652 | 2.652 | 2.650 | 0.002 | 2.843 |
| Mean index at 589 nm | 1.6346 | 1.6346 | 1.6341 | 0.0005 | 1.6972 |
| Birefringence at 589 nm without local fields | 0.0187 | 0.0188 | 0.0187 | 0.0000 | 0.0220 |
| Abbe number | 69.7 | 69.8 | 69.9 | 0.2 | 51.3 |
| Energy at which absorption first reaches 1 per µm (eV) | 6.865 | 6.907 | 6.879 | 0.044 | 5.516 |
| Absorption 0.5 eV above the least direct gap (1/µm) | 0.25 | 0.12 | 0.25 | 0.13 | 0.19 |
| Absorption 1 eV above the least direct gap (1/µm) | 2.16 | 2.35 | 2.17 | 0.18 | 1.71 |
| Reflectance at 589 nm (%) | 5.80 | 5.80 | 5.80 | 0.01 | 6.68 |

The error bar of HSE06's gaps is the 0.0136 eV between its two meshes, and covers the mesh alone.

#### Limits

The shift rests on HSE06. Another hybrid can give another gap, which the error bars don't cover.

The exciton's radius is too small for the hydrogen model, so its binding is only a rough size.

Local fields differ between the axes, so they can change the birefringence by far more than its error bar here. A self-consistent response to a field includes them, and this spectrum doesn't.



Further known sources of error: the limited number of empty bands.

## Carrier masses of Zn3BP3O12 (S7)

The bands are VASP's, in r²SCAN, with a Hubbard U where the polymorph has one.

The values are those of state S7, which stands for the polymorph.

### The bands

The cell, in Å, is the one relaxed in r²SCAN+rVV10, with 38 atoms. Tensors below are in its Cartesian frame, directions in square brackets are the nearest short multiples of its vectors, within 8°, and k-points are fractions of its reciprocal vectors.

```
    6.5981     0.0164     0.0006
   -2.3383     8.0165    -0.0094
   -1.9618    -4.1042     7.7952
```

The density was found in r²SCAN without spin–orbit coupling, in VASP, with plane waves to 500 eV on a 5×4×4 mesh. rVV10, which serves the forces, is left out.

VASP printed these iterations, with the energy, its change and the residuals:

```
       N       E                     dE             d eps       ncg     rms          rms(c)
DAV:   1    -0.350295672777E+03   -0.35030E+03   -0.94115E+00 23128   0.319E+01    0.373E+00
DAV:   2    -0.350045231810E+03    0.25044E+00   -0.15393E+00 21160   0.292E+01    0.211E+00
DAV:   3    -0.350055337028E+03   -0.10105E-01   -0.24181E-01 25384   0.441E+00    0.147E+00
DAV:   4    -0.350056242931E+03   -0.90590E-03   -0.17261E-02 23760   0.169E+00    0.513E-01
DAV:   5    -0.350056030879E+03    0.21205E-03   -0.39428E-03 21896   0.100E+00    0.591E-02
DAV:   6    -0.350056031210E+03   -0.33074E-06   -0.10309E-03 17304   0.525E-01    0.339E-02
DAV:   7    -0.350056063387E+03   -0.32177E-04   -0.15867E-04 12448   0.377E-01    0.109E-02
DAV:   8    -0.350056070563E+03   -0.71765E-05   -0.95399E-05 10512   0.144E-01    0.564E-03
DAV:   9    -0.350056071560E+03   -0.99670E-06   -0.33943E-05 10080   0.942E-02
   1 F= -.35005607E+03 E0= -.35005607E+03  d E =-.422532E-13
```

Transport needs the bands' slopes within a few kT of each edge, which a uniform mesh smooths over where a valley is narrow. So the levels were found on an 8×6×6 mesh, and its spacing was then halved, up to three times, wherever a band bends sharply near an edge. That gave 219 distinct k-points, 148 of them on the uniform mesh. 16 valence and 2 conduction bands come within 1.2 eV of the edges, and BoltzTraP2 fitted each by a Fourier series that reaches 87 Å in real space. The density, the levels and the fit took 3069 s on 16 CPUs (Intel Xeon).

These are the levels in eV that VASP returned at the 160 k-points that come nearest to either edge, with the nearest first. V1 is the highest valence level and C1 the lowest conduction level.

| k | V3 | V2 | V1 | C1 | C2 |
| --- | --- | --- | --- | --- | --- |
| (0.5, 0, 0.5) | 2.6544 | 2.7601 | 2.8786 | 8.8257 | 9.4794 |
| (0, 0, 0) | 2.6038 | 2.7517 | 2.8160 | 7.5475 | 9.3699 |
| (0.375, 0.167, 0.5) | 2.6662 | 2.7730 | 2.8688 | 8.7691 | 9.4418 |
| (0.375, 0, −0.333) | 2.6660 | 2.7438 | 2.8662 | 8.4969 | 9.4536 |
| (0.375, 0, 0.5) | 2.6480 | 2.7480 | 2.8642 | 8.6713 | 9.4014 |
| (0.5, 0, 0.333) | 2.6502 | 2.7610 | 2.8630 | 8.8167 | 9.4783 |
| (0.5, 0.167, 0.333) | 2.6505 | 2.7575 | 2.8625 | 8.8072 | 9.4559 |
| (0.25, 0.167, 0.5) | 2.6585 | 2.7549 | 2.8608 | 8.5098 | 9.3362 |
| (0.375, 0.167, 0.333) | 2.6423 | 2.7689 | 2.8603 | 8.8907 | 9.4136 |
| (0.25, 0, −0.333) | 2.6449 | 2.7152 | 2.8539 | 8.1637 | 9.3389 |
| (0.25, 0.167, −0.333) | 2.6826 | 2.7549 | 2.8526 | 8.2922 | 9.4227 |
| (0.5, 0.167, 0.5) | 2.6466 | 2.7739 | 2.8523 | 8.8756 | 9.4404 |
| (0.125, 0.167, −0.333) | 2.6552 | 2.7280 | 2.8501 | 8.0286 | 9.3415 |
| (0.5, 0.5, 0.5) | 2.5985 | 2.7672 | 2.8480 | 9.1146 | 9.2263 |
| (0.375, 0.167, −0.333) | 2.6768 | 2.7707 | 2.8470 | 8.6651 | 9.4621 |
| (0.375, 0.333, 0.5) | 2.6473 | 2.7766 | 2.8458 | 8.9699 | 9.3028 |
| (0, 0.167, −0.333) | 2.6158 | 2.6979 | 2.8457 | 7.9617 | 9.2261 |
| (0.125, 0.167, 0.5) | 2.6345 | 2.7154 | 2.8457 | 8.3387 | 9.1222 |
| (0.375, 0.333, 0.333) | 2.6394 | 2.7851 | 2.8455 | 9.0031 | 9.2565 |
| (0.125, 0, −0.333) | 2.6167 | 2.6822 | 2.8454 | 7.9838 | 9.1812 |
| (0, 0, 0.083) | 2.6033 | 2.7376 | 2.8238 | 7.5807 | 9.3534 |
| (0.062, 0, 0) | 2.6007 | 2.7506 | 2.8159 | 7.5807 | 9.3712 |
| (0.125, 0.083, −0.25) | 2.6316 | 2.7248 | 2.8450 | 7.8405 | 9.3498 |
| (0.5, 0.167, 0.167) | 2.6463 | 2.7406 | 2.8449 | 8.7724 | 9.4492 |
| (0.062, 0.083, −0.25) | 2.6172 | 2.7111 | 2.8449 | 7.7821 | 9.3055 |
| (0.188, 0, −0.25) | 2.6274 | 2.7183 | 2.8446 | 7.9191 | 9.3414 |
| (0, 0.083, −0.25) | 2.6034 | 2.6985 | 2.8441 | 7.7830 | 9.2589 |
| (0.125, 0, −0.25) | 2.6171 | 2.7048 | 2.8433 | 7.8302 | 9.2918 |
| (0.25, 0.333, 0.5) | 2.6814 | 2.7759 | 2.8428 | 8.7347 | 9.2130 |
| (0.062, 0, −0.25) | 2.6107 | 2.6918 | 2.8424 | 7.7985 | 9.2394 |
| (0.375, −0.167, −0.333) | 2.6522 | 2.7267 | 2.8417 | 8.5181 | 9.3592 |
| (0.375, 0.5, 0.5) | 2.6064 | 2.7672 | 2.8413 | 9.0363 | 9.2001 |
| (0, 0.167, −0.25) | 2.6129 | 2.7180 | 2.8413 | 7.8186 | 9.3242 |
| (0.062, −0.083, 0.25) | 2.5870 | 2.6901 | 2.8413 | 7.8417 | 9.2165 |
| (0.25, 0, 0.5) | 2.6357 | 2.7032 | 2.8409 | 8.4479 | 9.1333 |
| (0.062, 0.167, −0.25) | 2.6341 | 2.7293 | 2.8406 | 7.8439 | 9.3601 |
| (0, 0, 0.25) | 2.5977 | 2.6841 | 2.8405 | 7.8255 | 9.1898 |
| (0, 0, 0.333) | 2.5859 | 2.6738 | 2.8396 | 8.0110 | 9.0304 |
| (0.25, 0.167, 0.333) | 2.6339 | 2.7477 | 2.8382 | 8.7261 | 9.1827 |
| (0.375, −0.167, −0.167) | 2.6585 | 2.7180 | 2.8369 | 8.3805 | 9.4012 |
| (0.25, 0.333, 0.333) | 2.6513 | 2.7865 | 2.8365 | 8.8863 | 9.1398 |
| (0.5, 0.333, 0.5) | 2.6008 | 2.7780 | 2.8365 | 9.0057 | 9.3083 |
| (0.125, −0.167, 0.333) | 2.5963 | 2.6878 | 2.8364 | 8.1012 | 9.1235 |
| (0.375, 0, −0.167) | 2.6625 | 2.7538 | 2.8362 | 8.4229 | 9.4786 |
| (0, 0.167, 0.5) | 2.6065 | 2.6874 | 2.8355 | 8.3200 | 8.9158 |
| (0.062, −0.083, 0.167) | 2.5916 | 2.7156 | 2.8352 | 7.7027 | 9.3145 |
| (0, 0, 0.167) | 2.6020 | 2.7093 | 2.8351 | 7.6767 | 9.2977 |
| (0, 0.083, −0.167) | 2.6033 | 2.7247 | 2.8350 | 7.6593 | 9.3387 |
| (0.062, 0, −0.167) | 2.6085 | 2.7198 | 2.8346 | 7.6676 | 9.3251 |
| (0, 0.083, 0) | 2.6067 | 2.7503 | 2.8144 | 7.5918 | 9.3698 |
| (0.062, 0, −0.083) | 2.6046 | 2.7448 | 2.8218 | 7.5924 | 9.3650 |
| (0.125, 0, 0.5) | 2.5856 | 2.6739 | 2.8336 | 8.3314 | 8.8645 |
| (0, 0, 0.5) | 2.5663 | 2.6781 | 2.8334 | 8.3123 | 8.7437 |
| (0.125, 0, −0.167) | 2.6116 | 2.7307 | 2.8333 | 7.7213 | 9.3533 |
| (0.5, 0.5, 0.333) | 2.5982 | 2.7715 | 2.8331 | 9.0597 | 9.2257 |
| (0.125, 0.333, 0.5) | 2.6820 | 2.7594 | 2.8330 | 8.5276 | 9.1458 |
| (0.062, 0, 0.167) | 2.5910 | 2.7023 | 2.8330 | 7.7469 | 9.2745 |
| (0.062, 0.083, −0.167) | 2.6129 | 2.7350 | 2.8330 | 7.6785 | 9.3638 |
| (0.5, 0.333, 0.333) | 2.6190 | 2.7753 | 2.8329 | 8.9138 | 9.3374 |
| (0.375, 0, 0.333) | 2.6417 | 2.7582 | 2.8328 | 8.8041 | 9.2857 |
| (0.375, 0.333, 0.167) | 2.6248 | 2.7630 | 2.8328 | 9.0140 | 9.2315 |
| (0, 0.083, −0.083) | 2.6047 | 2.7473 | 2.8209 | 7.5933 | 9.3717 |
| (0.25, 0, −0.167) | 2.6449 | 2.7440 | 2.8327 | 7.9975 | 9.4106 |
| (0.062, −0.25, 0.25) | 2.6042 | 2.7305 | 2.8325 | 7.9357 | 9.3386 |
| (0.188, 0, −0.167) | 2.6235 | 2.7390 | 2.8324 | 7.8341 | 9.3811 |
| (0.375, 0.5, 0.333) | 2.6266 | 2.7769 | 2.8320 | 8.9055 | 9.2368 |
| (0, 0.25, −0.25) | 2.6329 | 2.7362 | 2.8320 | 7.9291 | 9.3619 |
| (0.5, 0.333, 0.167) | 2.6383 | 2.7416 | 2.8316 | 8.8441 | 9.3268 |
| (0.375, 0.167, 0.167) | 2.6528 | 2.7494 | 2.8315 | 8.9123 | 9.3130 |
| (0.375, 0.333, −0.333) | 2.6401 | 2.7635 | 2.8314 | 8.9463 | 9.3141 |
| (0.5, 0.333, −0.333) | 2.5847 | 2.7711 | 2.8313 | 9.0409 | 9.2384 |
| (0.062, −0.083, −0.167) | 2.6116 | 2.7049 | 2.8309 | 7.7396 | 9.2871 |
| (0.062, −0.083, 0) | 2.6034 | 2.7519 | 2.8147 | 7.5952 | 9.3694 |
| (0.062, −0.167, 0.167) | 2.5964 | 2.7326 | 2.8308 | 7.7405 | 9.3528 |
| (0.125, 0.083, −0.167) | 2.6270 | 2.7436 | 2.8305 | 7.7596 | 9.3876 |
| (0.125, −0.083, −0.167) | 2.6113 | 2.7140 | 2.8303 | 7.7643 | 9.3162 |
| (0.188, −0.083, −0.167) | 2.6105 | 2.7234 | 2.8303 | 7.8484 | 9.3454 |
| (0, 0.083, 0.167) | 2.6035 | 2.6998 | 2.8302 | 7.7756 | 9.2607 |
| (0.125, −0.167, 0.167) | 2.5875 | 2.7276 | 2.8301 | 7.8147 | 9.3320 |
| (0.5, 0, 0.167) | 2.6319 | 2.7669 | 2.8299 | 8.8257 | 9.3520 |
| (0.125, 0, 0.333) | 2.5922 | 2.6734 | 2.8291 | 8.2219 | 8.9626 |
| (0, 0.167, −0.167) | 2.6114 | 2.7396 | 2.8289 | 7.7253 | 9.3739 |
| (0.125, 0, 0.167) | 2.5912 | 2.6990 | 2.8279 | 7.8719 | 9.2605 |
| (0.5, 0.167, −0.333) | 2.6303 | 2.7797 | 2.8278 | 8.9198 | 9.3584 |
| (0.125, 0.167, 0.333) | 2.6126 | 2.7086 | 2.8273 | 8.5095 | 8.9650 |
| (0, 0.333, −0.333) | 2.6612 | 2.7420 | 2.8263 | 8.1838 | 9.2808 |
| (0, 0.167, 0.333) | 2.5892 | 2.6923 | 2.8261 | 8.3013 | 8.9353 |
| (0.125, −0.167, 0.5) | 2.6138 | 2.6771 | 2.8259 | 8.4151 | 8.8437 |
| (0.062, 0.167, −0.167) | 2.6300 | 2.7463 | 2.8258 | 7.7714 | 9.3922 |
| (0.25, −0.167, −0.167) | 2.6252 | 2.7110 | 2.8255 | 8.0443 | 9.3396 |
| (0.25, −0.167, −0.333) | 2.6500 | 2.6759 | 2.8252 | 8.2803 | 9.2111 |
| (0.25, 0.5, 0.5) | 2.6453 | 2.7673 | 2.8247 | 8.8618 | 9.1184 |
| (0.125, −0.167, −0.333) | 2.6056 | 2.6712 | 2.8246 | 8.2035 | 9.0459 |
| (0.125, −0.333, 0.333) | 2.6239 | 2.7399 | 2.8244 | 8.2299 | 9.2752 |
| (0, 0.167, 0.167) | 2.6074 | 2.7010 | 2.8243 | 7.9456 | 9.2339 |
| (0.25, 0.333, 0.167) | 2.6376 | 2.7584 | 2.8242 | 8.9132 | 9.1186 |
| (0.062, 0, 0.083) | 2.5966 | 2.7304 | 2.8242 | 7.6340 | 9.3446 |
| (0, 0.333, 0.5) | 2.6633 | 2.7300 | 2.8241 | 8.4542 | 9.1299 |
| (0.125, −0.167, −0.167) | 2.6199 | 2.6991 | 2.8240 | 7.8837 | 9.2845 |
| (0.25, 0.333, −0.333) | 2.6903 | 2.7649 | 2.8238 | 8.6197 | 9.3088 |
| (0.125, 0.333, −0.333) | 2.6923 | 2.7590 | 2.8237 | 8.3271 | 9.2830 |
| (0.062, −0.083, 0.083) | 2.5973 | 2.7412 | 2.8231 | 7.6176 | 9.3614 |
| (0.125, −0.083, 0.083) | 2.5897 | 2.7361 | 2.8228 | 7.7045 | 9.3543 |
| (0.125, 0.167, −0.167) | 2.6531 | 2.7510 | 2.8225 | 7.8755 | 9.4073 |
| (0, 0.083, 0.083) | 2.6071 | 2.7277 | 2.8221 | 7.6548 | 9.3359 |
| (0.125, 0.333, 0.333) | 2.6543 | 2.7624 | 2.8220 | 8.7571 | 9.0589 |
| (0.062, −0.083, −0.083) | 2.6088 | 2.7349 | 2.8214 | 7.6374 | 9.3463 |
| (0.125, 0, 0.083) | 2.5947 | 2.7257 | 2.8214 | 7.7475 | 9.3413 |
| (0.062, −0.25, 0.167) | 2.6091 | 2.7485 | 2.8212 | 7.8563 | 9.3773 |
| (0, 0.5, 0) | 2.6623 | 2.7383 | 2.8209 | 8.6419 | 8.8780 |
| (0.062, 0.083, 0.083) | 2.6024 | 2.7224 | 2.8208 | 7.7340 | 9.3292 |
| (0.375, 0.5, −0.333) | 2.5875 | 2.7698 | 2.8206 | 8.9945 | 9.2245 |
| (0.125, 0.333, 0.167) | 2.6500 | 2.7369 | 2.8205 | 8.6747 | 9.0612 |
| (0.375, −0.167, 0.5) | 2.6233 | 2.7623 | 2.8201 | 8.7169 | 9.2476 |
| (0.125, −0.083, −0.083) | 2.6039 | 2.7416 | 2.8199 | 7.6838 | 9.3585 |
| (0.125, 0, −0.083) | 2.6047 | 2.7500 | 2.8193 | 7.6685 | 9.3787 |
| (0.25, −0.167, 0.333) | 2.6231 | 2.7194 | 2.8189 | 8.3950 | 9.1012 |
| (0.375, −0.333, 0.333) | 2.6112 | 2.7775 | 2.8189 | 8.7594 | 9.2195 |
| (0, 0.25, −0.167) | 2.6309 | 2.7512 | 2.8189 | 7.8681 | 9.3877 |
| (0.188, −0.083, −0.083) | 2.6035 | 2.7457 | 2.8189 | 7.7906 | 9.3734 |
| (0.25, 0, 0.333) | 2.6602 | 2.6958 | 2.8188 | 8.5318 | 9.0421 |
| (0.188, −0.083, 0.083) | 2.5986 | 2.7339 | 2.8188 | 7.8467 | 9.3537 |
| (0, 0.167, 0.083) | 2.6148 | 2.7221 | 2.8185 | 7.8075 | 9.3201 |
| (0.125, 0.167, 0.167) | 2.6275 | 2.7037 | 2.8184 | 8.2059 | 9.2169 |
| (0.25, 0.5, 0.333) | 2.6524 | 2.7839 | 2.8184 | 8.6838 | 9.2130 |
| (0.25, −0.167, 0.167) | 2.6169 | 2.7326 | 2.8184 | 8.1121 | 9.3102 |
| (0.062, −0.167, −0.083) | 2.6173 | 2.7255 | 2.8182 | 7.7640 | 9.3298 |
| (0.125, −0.167, 0.083) | 2.5947 | 2.7482 | 2.8182 | 7.7438 | 9.3667 |
| (0, 0.333, 0.167) | 2.6378 | 2.7250 | 2.8179 | 8.4257 | 9.1296 |
| (0.062, 0.083, −0.083) | 2.6090 | 2.7520 | 2.8177 | 7.6340 | 9.3831 |
| (0.25, −0.333, 0.333) | 2.6235 | 2.7610 | 2.8176 | 8.4442 | 9.2343 |
| (0.5, 0.333, 0) | 2.6333 | 2.7289 | 2.8176 | 8.8508 | 9.2983 |
| (0.188, 0, −0.083) | 2.6184 | 2.7527 | 2.8171 | 7.8032 | 9.3958 |
| (0.125, −0.333, 0.5) | 2.6250 | 2.7313 | 2.8170 | 8.5263 | 9.0810 |
| (0.125, −0.167, −0.083) | 2.6134 | 2.7308 | 2.8170 | 7.7806 | 9.3403 |
| (0.5, 0.167, 0) | 2.6195 | 2.7535 | 2.8169 | 8.8184 | 9.3362 |
| (0.062, −0.167, 0.083) | 2.6042 | 2.7515 | 2.8168 | 7.6866 | 9.3762 |
| (0.375, −0.333, −0.167) | 2.6611 | 2.7127 | 2.8164 | 8.5525 | 9.3204 |
| (0.125, 0.5, 0) | 2.6593 | 2.7334 | 2.8163 | 8.5924 | 9.0286 |
| (0.188, −0.167, −0.083) | 2.6061 | 2.7355 | 2.8163 | 7.8565 | 9.3517 |
| (0.25, 0.167, −0.167) | 2.6889 | 2.7578 | 2.8154 | 8.2236 | 9.4366 |
| (0.5, 0.5, 0) | 2.6393 | 2.7232 | 2.8153 | 8.9302 | 9.1929 |
| (0.25, −0.167, 0.5) | 2.6332 | 2.7095 | 2.8152 | 8.5438 | 8.9851 |
| (0.375, 0.5, 0.167) | 2.6231 | 2.7722 | 2.8152 | 8.7900 | 9.2666 |
| (0.25, 0.167, 0.167) | 2.6723 | 2.7183 | 2.8150 | 8.5842 | 9.2561 |
| (0.125, −0.083, 0) | 2.5961 | 2.7517 | 2.8147 | 7.6631 | 9.3715 |
| (0.375, −0.333, 0.5) | 2.5974 | 2.7825 | 2.8146 | 8.8682 | 9.1727 |
| (0.125, 0, 0) | 2.5990 | 2.7484 | 2.8145 | 7.6775 | 9.3762 |
| (0.125, 0.083, −0.083) | 2.6210 | 2.7541 | 2.8145 | 7.7366 | 9.3959 |
| (0, 0.333, 0.333) | 2.6482 | 2.7316 | 2.8141 | 8.6639 | 9.0138 |
| (0, 0.167, −0.083) | 2.6134 | 2.7541 | 2.8141 | 7.6913 | 9.3853 |
| (0, 0.333, 0) | 2.6473 | 2.7391 | 2.8136 | 8.1674 | 9.2576 |
| (0.5, 0.5, 0.167) | 2.6064 | 2.7589 | 2.8135 | 8.9700 | 9.2063 |
| (0.375, −0.167, 0) | 2.6326 | 2.7463 | 2.8134 | 8.3828 | 9.4074 |
| (0.062, 0.083, 0) | 2.6062 | 2.7470 | 2.8134 | 7.6532 | 9.3724 |
| (0.188, −0.083, 0) | 2.5991 | 2.7504 | 2.8134 | 7.7898 | 9.3782 |
| (0.375, 0.167, −0.167) | 2.6745 | 2.7677 | 2.8133 | 8.6655 | 9.4258 |
| (0.375, 0.333, 0) | 2.6681 | 2.7263 | 2.8131 | 9.0394 | 9.1819 |
| (0.125, 0.333, 0) | 2.6710 | 2.7310 | 2.8125 | 8.4264 | 9.1656 |
| (0.375, −0.333, 0) | 2.6336 | 2.7323 | 2.8124 | 8.4923 | 9.3351 |

BoltzTraP2 returned 2.8786 eV for the valence band's top and 7.5475 eV for the conduction band's bottom. Their difference is a gap of 4.669 eV, against 4.628 eV in the run that relaxed the cell, which had rVV10 and other settings. A semilocal gap is too narrow, and a hybrid functional widens it by mixing in exact exchange. In separate runs in our DFT code, the dielectric-dependent hybrid of r²SCAN made this state's gap 3.529 eV wider than r²SCAN did, so for transport the two sides were moved that much further apart. That matters only for carriers that heat excites across it, and leaves the masses as they are.

A series can swing between its points, so 40 further k-points beside the edges were calculated and kept out of the fit:

| k | V1 calculated | V1 fitted | C1 calculated | C1 fitted |
| --- | --- | --- | --- | --- |
| (−0.005, 0.005, −0.017) | 2.8165 | 2.8164 | 7.5491 | 7.5491 |
| (0.014, −0.026, 0.017) | 2.8163 | 2.8163 | 7.5519 | 7.5519 |
| (−0.035, −0.016, 0.048) | 2.8178 | 2.8178 | 7.5636 | 7.5637 |
| (0.028, −0.068, 0.127) | 2.8301 | 2.8300 | 7.6246 | 7.6246 |
| (−0.005, 0.005, 0.15) | 2.8330 | 2.8331 | 7.6531 | 7.6530 |
| (0.014, −0.026, 0.184) | 2.8375 | 2.8375 | 7.6974 | 7.6975 |
| (−0.035, −0.016, 0.215) | 2.8405 | 2.8406 | 7.7285 | 7.7286 |
| (0.028, −0.068, 0.294) | 2.8435 | 2.8434 | 7.8957 | 7.8963 |
| (−0.005, 0.171, −0.017) | 2.8102 | 2.8103 | 7.7142 | 7.7142 |
| (0.014, 0.14, 0.017) | 2.8131 | 2.8130 | 7.6966 | 7.6965 |
| (−0.035, 0.15, 0.048) | 2.8155 | 2.8155 | 7.7049 | 7.7049 |
| (0.028, 0.099, 0.127) | 2.8253 | 2.8253 | 7.7704 | 7.7705 |
| (0.12, 0.005, −0.017) | 2.8142 | 2.8143 | 7.6633 | 7.6634 |
| (0.139, −0.026, 0.017) | 2.8155 | 2.8154 | 7.7007 | 7.7006 |
| (0.09, −0.016, 0.048) | 2.8197 | 2.8195 | 7.6332 | 7.6332 |
| (0.153, −0.068, 0.127) | 2.8257 | 2.8260 | 7.8177 | 7.8179 |
| (0.12, 0.005, −0.183) | 2.8360 | 2.8360 | 7.7318 | 7.7318 |
| (0.139, −0.026, −0.149) | 2.8300 | 2.8300 | 7.7279 | 7.7279 |
| (0.09, −0.016, −0.119) | 2.8265 | 2.8265 | 7.6401 | 7.6401 |
| (0.153, −0.068, −0.04) | 2.8152 | 2.8152 | 7.7079 | 7.7079 |
| (0.37, 0.005, 0.483) | 2.8619 | 2.8619 | 8.6810 | 8.6805 |
| (0.389, −0.026, −0.483) | 2.8639 | 2.8638 | 8.6765 | 8.6792 |
| (0.34, −0.016, −0.452) | 2.8593 | 2.8594 | 8.5365 | 8.5375 |
| (0.403, −0.068, −0.373) | 2.8652 | 2.8656 | 8.5951 | 8.5996 |
| (0.37, 0.005, −0.35) | 2.8674 | 2.8674 | 8.4979 | 8.4977 |
| (0.389, −0.026, −0.316) | 2.8647 | 2.8649 | 8.5142 | 8.5155 |
| (0.34, −0.016, −0.285) | 2.8577 | 2.8580 | 8.3430 | 8.3419 |
| (0.403, −0.068, −0.206) | 2.8492 | 2.8498 | 8.4866 | 8.4883 |
| (0.37, 0.171, 0.483) | 2.8689 | 2.8689 | 8.7772 | 8.7784 |
| (0.389, 0.14, −0.483) | 2.8707 | 2.8706 | 8.7587 | 8.7553 |
| (0.34, 0.15, −0.452) | 2.8683 | 2.8681 | 8.6300 | 8.6305 |
| (0.403, 0.099, −0.373) | 2.8642 | 2.8635 | 8.6801 | 8.6808 |
| (0.495, 0.005, 0.317) | 2.8600 | 2.8601 | 8.8230 | 8.8227 |
| (−0.486, −0.026, 0.351) | 2.8638 | 2.8635 | 8.8065 | 8.8078 |
| (0.465, −0.016, 0.381) | 2.8622 | 2.8618 | 8.8499 | 8.8469 |
| (−0.472, −0.068, 0.46) | 2.8734 | 2.8729 | 8.8245 | 8.8211 |
| (0.495, 0.005, 0.483) | 2.8784 | 2.8784 | 8.8261 | 8.8257 |
| (−0.486, −0.026, −0.483) | 2.8784 | 2.8783 | 8.8272 | 8.8257 |
| (0.465, −0.016, −0.452) | 2.8772 | 2.8772 | 8.7873 | 8.7890 |
| (−0.472, −0.068, −0.373) | 2.8721 | 2.8722 | 8.8410 | 8.8319 |

Over all the bands, weighted by how near each level is to its edge, the root mean square miss is 0.4 meV. The series doesn't overshoot the calculated edges.

### Valleys and band edges

A valley is a minimum of a band's distance from the gap. Minima with a barrier of under 15 meV between them count as one valley, which is placed at a point of symmetry if it holds one, and its depth is that of its lowest point. These lie within 0.3 eV of their edge. Copies are those that symmetry makes, less any that are joined in that way, and more copies or bands hold more carriers at the same energy.

| Carriers | k | Depth (eV) | Copies | Bands |
| --- | --- | --- | --- | --- |
| holes | (0.5, 0, 0.5) | 0.000 | 1 | 1 |
| holes | (0.25, 0.433, 0.271) | 0.085 | 2 | 1 |
| holes | (0, 0.5, 0.5) | 0.179 | 1 | 1 |
| holes | (0, 0.5, 0.5) | 0.270 | 1 | 1 |
| electrons | (0, 0, 0) | 0.000 | 1 | 1 |

The highest valence band is 0.09 eV wide among the calculated points, and the lowest conduction band 1.57 eV.

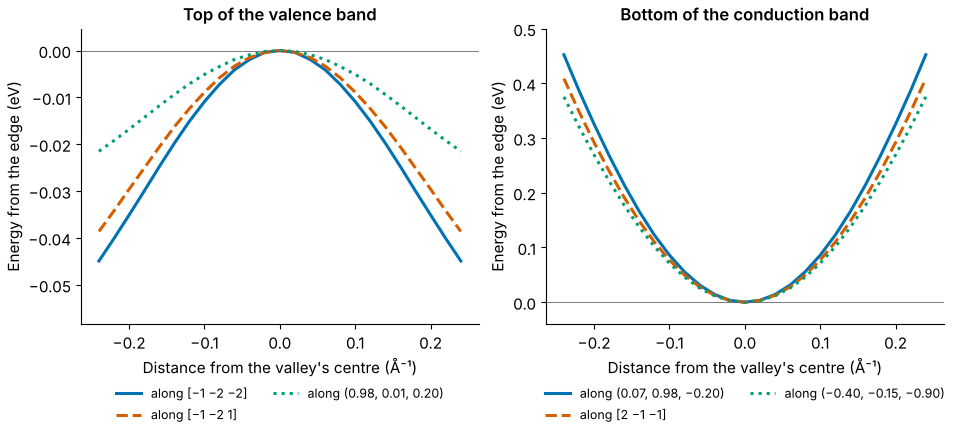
The interpolated bands of Zn3BP3O12 (S7) near each edge, in r²SCAN, along the three principal axes of that side's conductivity. Thick lines are the band at the edge, and thin ones any of the next three that come into view. The two panels have their own scales.

The band at the holes' edge, in eV from that edge, through k = (0.5, 0, 0.5):

| Distance (Å⁻¹) | Along [−1 −2 −2] | Along [−1 −2 1] | Along (0.98, 0.01, 0.20) |
| --- | --- | --- | --- |
| −0.24 | −0.0449 | −0.0386 | −0.0215 |
| −0.22 | −0.0401 | −0.0342 | −0.0192 |
| −0.20 | −0.0351 | −0.0296 | −0.0168 |
| −0.18 | −0.0300 | −0.0251 | −0.0143 |
| −0.16 | −0.0248 | −0.0206 | −0.0118 |
| −0.14 | −0.0198 | −0.0163 | −0.0094 |
| −0.12 | −0.0151 | −0.0124 | −0.0071 |
| −0.10 | −0.0109 | −0.0089 | −0.0051 |
| −0.08 | −0.0072 | −0.0058 | −0.0034 |
| −0.06 | −0.0041 | −0.0033 | −0.0019 |
| −0.04 | −0.0019 | −0.0015 | −0.0009 |
| −0.02 | −0.0004 | −0.0004 | −0.0002 |
| 0.00 | 0.0000 | 0.0000 | 0.0000 |
| 0.02 | −0.0004 | −0.0004 | −0.0002 |
| 0.04 | −0.0019 | −0.0015 | −0.0009 |
| 0.06 | −0.0041 | −0.0033 | −0.0019 |
| 0.08 | −0.0072 | −0.0058 | −0.0034 |
| 0.10 | −0.0109 | −0.0089 | −0.0051 |
| 0.12 | −0.0151 | −0.0124 | −0.0071 |
| 0.14 | −0.0198 | −0.0163 | −0.0094 |
| 0.16 | −0.0248 | −0.0206 | −0.0118 |
| 0.18 | −0.0300 | −0.0251 | −0.0143 |
| 0.20 | −0.0351 | −0.0296 | −0.0168 |
| 0.22 | −0.0401 | −0.0342 | −0.0192 |
| 0.24 | −0.0449 | −0.0386 | −0.0215 |

Its rise is its mean move away from the gap at ±0.04 Å⁻¹, and a parabola has m/mₑ = 3.81 eV Å² × k² over that rise. These masses are the fitted series' at this one point, and the next section's average over all the warm carriers.

| Along | Rise (meV) | Mass (mₑ) |
| --- | --- | --- |
| [−1 −2 −2] | 1.90 | 3.2 |
| [−1 −2 1] | 1.50 | 4.1 |
| (0.98, 0.01, 0.20) | 0.90 | 6.8 |

The band at the electrons' edge, in eV from that edge, through k = (0, 0, 0):

| Distance (Å⁻¹) | Along (0.07, 0.98, −0.20) | Along [2 −1 −1] | Along (−0.40, −0.15, −0.90) |
| --- | --- | --- | --- |
| −0.24 | 0.4523 | 0.4086 | 0.3754 |
| −0.22 | 0.3869 | 0.3486 | 0.3208 |
| −0.20 | 0.3257 | 0.2921 | 0.2694 |
| −0.18 | 0.2681 | 0.2396 | 0.2214 |
| −0.16 | 0.2145 | 0.1915 | 0.1771 |
| −0.14 | 0.1658 | 0.1482 | 0.1371 |
| −0.12 | 0.1228 | 0.1100 | 0.1017 |
| −0.10 | 0.0860 | 0.0770 | 0.0712 |
| −0.08 | 0.0555 | 0.0496 | 0.0459 |
| −0.06 | 0.0314 | 0.0280 | 0.0259 |
| −0.04 | 0.0141 | 0.0125 | 0.0116 |
| −0.02 | 0.0035 | 0.0031 | 0.0029 |
| 0.00 | 0.0000 | 0.0000 | 0.0000 |
| 0.02 | 0.0035 | 0.0031 | 0.0029 |
| 0.04 | 0.0141 | 0.0125 | 0.0116 |
| 0.06 | 0.0314 | 0.0280 | 0.0259 |
| 0.08 | 0.0555 | 0.0496 | 0.0459 |
| 0.10 | 0.0860 | 0.0770 | 0.0712 |
| 0.12 | 0.1228 | 0.1100 | 0.1017 |
| 0.14 | 0.1658 | 0.1482 | 0.1371 |
| 0.16 | 0.2145 | 0.1915 | 0.1771 |
| 0.18 | 0.2681 | 0.2396 | 0.2214 |
| 0.20 | 0.3257 | 0.2921 | 0.2694 |
| 0.22 | 0.3869 | 0.3486 | 0.3208 |
| 0.24 | 0.4523 | 0.4086 | 0.3754 |

Its rises and masses are found in the same way.

| Along | Rise (meV) | Mass (mₑ) |
| --- | --- | --- |
| (0.07, 0.98, −0.20) | 14.10 | 0.43 |
| [2 −1 −1] | 12.50 | 0.49 |
| (−0.40, −0.15, −0.90) | 11.60 | 0.53 |

### Effective masses

The mass that counts for conduction averages over every valley and band that the carriers occupy. With one time τ between collisions, σ = ne²τ/m, so the calculated σ/τ and n give the tensor 1/m without any knowledge of τ.

For holes at 300 K, BoltzTraP2 returned these densities and conductivities, with σ/τ in 10¹⁶ S/(m s):

| Fermi level into the band (eV) | Holes per cm³ | xx | xy | xz | yy | yz | zz |
| --- | --- | --- | --- | --- | --- | --- | --- |
| −0.290 | 1.03×10¹⁶ | 0.0013 | −0.0001 | −0.0003 | 0.0021 | 0.0002 | 0.0025 |
| −0.270 | 2.23×10¹⁶ | 0.0028 | −0.0001 | −0.0006 | 0.0046 | 0.0004 | 0.0054 |
| −0.250 | 4.83×10¹⁶ | 0.0060 | −0.0002 | −0.0012 | 0.0099 | 0.0010 | 0.0118 |
| −0.230 | 1.05×10¹⁷ | 0.0130 | −0.0005 | −0.0027 | 0.0215 | 0.0021 | 0.0255 |
| −0.210 | 2.27×10¹⁷ | 0.0282 | −0.0012 | −0.0059 | 0.0466 | 0.0045 | 0.0553 |
| −0.190 | 4.92×10¹⁷ | 0.0612 | −0.0025 | −0.0127 | 0.1009 | 0.0098 | 0.1198 |
| −0.170 | 1.07×10¹⁸ | 0.1326 | −0.0055 | −0.0275 | 0.2187 | 0.0212 | 0.2596 |
| −0.150 | 2.31×10¹⁸ | 0.2872 | −0.0119 | −0.0597 | 0.4736 | 0.0459 | 0.5624 |
| −0.130 | 5.00×10¹⁸ | 0.6217 | −0.0260 | −0.1294 | 1.0247 | 0.0993 | 1.2170 |
| −0.110 | 1.08×10¹⁹ | 1.3437 | −0.0573 | −0.2807 | 2.2126 | 0.2137 | 2.6287 |
| −0.090 | 2.34×10¹⁹ | 2.8946 | −0.1279 | −0.6090 | 4.7566 | 0.4565 | 5.6549 |
| −0.070 | 5.02×10¹⁹ | 6.1919 | −0.2937 | −1.3228 | 10.1303 | 0.9591 | 12.0606 |

Between those rows, the 1.0×10¹⁷ holes per cm³ of a net doping of 10¹⁷ have this σ/τ, in the same unit:

```
    0.012445    -0.000514    -0.002583
   -0.000514     0.020530     0.001994
   -0.002583     0.001994     0.024376
```

Dividing by ne²/mₑ = 0.2818, also in that unit, gives 1/m in 1/mₑ:

```
    0.04416    -0.00182    -0.00917
   -0.00182     0.07285     0.00708
   -0.00917     0.00708     0.08650
```

Its principal masses are 11 along [1 2 2], 14 along [1 2 −1] and 24 along (0.98, 0.01, 0.20). The conductivity mass of grains side by side is their harmonic mean, 14.7 mₑ. The Fermi level lies 0.231 eV from the edge, inside the gap, where one parabolic band of free electrons would hold 3.28×10¹⁵ per cm³. The density-of-states mass is therefore (1.00×10¹⁷/3.28×10¹⁵)^(2/3) = 9.76 mₑ.

With four different tenths of the k-points left out of the fit, though never the two at the edges, the conductivity mass is 14.98, 14.83, 14.71 and 14.73. Its largest change, 0.24 mₑ, is taken as the error from the sampling.

For electrons at 300 K, BoltzTraP2 returned these densities and conductivities, with σ/τ in 10¹⁶ S/(m s):

| Fermi level into the band (eV) | Electrons per cm³ | xx | xy | xz | yy | yz | zz |
| --- | --- | --- | --- | --- | --- | --- | --- |
| −0.170 | 1.19×10¹⁶ | 0.0661 | 0.0003 | −0.0019 | 0.0746 | −0.0023 | 0.0630 |
| −0.150 | 2.58×10¹⁶ | 0.1432 | 0.0006 | −0.0042 | 0.1616 | −0.0050 | 0.1366 |
| −0.130 | 5.58×10¹⁶ | 0.3100 | 0.0012 | −0.0091 | 0.3498 | −0.0108 | 0.2956 |
| −0.110 | 1.21×10¹⁷ | 0.6702 | 0.0027 | −0.0197 | 0.7563 | −0.0233 | 0.6391 |
| −0.090 | 2.60×10¹⁷ | 1.4444 | 0.0057 | −0.0425 | 1.6299 | −0.0502 | 1.3773 |
| −0.070 | 5.57×10¹⁷ | 3.0927 | 0.0123 | −0.0911 | 3.4898 | −0.1075 | 2.9489 |
| −0.050 | 1.18×10¹⁸ | 6.5342 | 0.0258 | −0.1922 | 7.3729 | −0.2272 | 6.2297 |
| −0.030 | 2.43×10¹⁸ | 13.4544 | 0.0529 | −0.3952 | 15.1799 | −0.4681 | 12.8250 |
| −0.010 | 4.78×10¹⁸ | 26.4880 | 0.1032 | −0.7758 | 29.8811 | −0.9222 | 25.2404 |
| +0.010 | 8.83×10¹⁸ | 48.7755 | 0.1882 | −1.4230 | 55.0183 | −1.6997 | 46.4559 |
| +0.030 | 1.50×10¹⁹ | 82.7428 | 0.3174 | −2.4025 | 93.3395 | −2.8871 | 78.7647 |
| +0.050 | 2.36×10¹⁹ | 129.1370 | 0.4986 | −3.7318 | 145.7280 | −4.5147 | 122.8660 |
| +0.070 | 3.44×10¹⁹ | 187.2640 | 0.7417 | −5.3888 | 211.4740 | −6.5659 | 178.0850 |
| +0.090 | 4.73×10¹⁹ | 255.8440 | 1.0557 | −7.3311 | 289.2070 | −8.9965 | 243.1550 |
| +0.110 | 6.21×10¹⁹ | 333.6040 | 1.4581 | −9.5133 | 377.5210 | −11.7559 | 316.7800 |
| +0.130 | 7.87×10¹⁹ | 419.4750 | 1.9890 | −11.8985 | 475.1550 | −14.8057 | 397.8420 |

Between those rows, the 1.0×10¹⁷ electrons per cm³ of a net doping of 10¹⁷ have this σ/τ, in the same unit:

```
    0.5552     0.0022    -0.0164
    0.0022     0.6265    -0.0193
   -0.0164    -0.0193     0.5294
```

Dividing by ne²/mₑ = 0.2818, also in that unit, gives 1/m in 1/mₑ:

```
    1.970     0.008    -0.058
    0.008     2.223    -0.068
   -0.058    -0.068     1.879
```

Its principal masses are 0.45 along (0.07, 0.98, −0.20), 0.50 along [2 −1 −1] and 0.54 along (0.40, 0.15, 0.90). The conductivity mass of grains side by side is their harmonic mean, 0.494 mₑ. The Fermi level lies 0.115 eV from the edge, inside the gap, where one parabolic band of free electrons would hold 2.94×10¹⁷ per cm³. The density-of-states mass is therefore (1.00×10¹⁷/2.94×10¹⁷)^(2/3) = 0.488 mₑ.

With four different tenths of the k-points left out of the fit, though never the two at the edges, the conductivity mass is 0.4941, 0.4941, 0.4943 and 0.4942. Its largest change, 2.5×10⁻⁴ mₑ, is taken as the error from the sampling. BoltzTraP2's four fits and sums, for both carriers, took 15 s on 4 CPUs (AMD EPYC).

Hotter carriers reach further from the edge, where a band is no longer a parabola and other valleys begin:

| Carriers | T (K) | Lightest | Middle | Heaviest | Conductivity mass | Density-of-states mass |
| --- | --- | --- | --- | --- | --- | --- |
| holes | 300 | 11.0 | 14.3 | 23.7 | 14.7 | 9.76 |
| holes | 600 | 18.6 | 26.1 | over 30 | 25.4 | 9.94 |
| holes | 900 | 24.4 | over 30 | over 30 | over 30 | 9.28 |
| electrons | 300 | 0.447 | 0.502 | 0.543 | 0.494 | 0.488 |
| electrons | 600 | 0.460 | 0.518 | 0.562 | 0.510 | 0.496 |
| electrons | 900 | 0.475 | 0.535 | 0.583 | 0.527 | 0.504 |

### The undoped crystal

A band holds carriers as N = 2(m kT/2πħ²)^(3/2) levels at its edge would, with m the density-of-states mass above. Heat then excites nᵢ = √(N_c N_v) exp(−E_g/2kT) of each kind. The gap is 4.669 + 3.529 = 8.198 eV, with the correction from the dielectric-dependent hybrid of r²SCAN, and is kept at its value for atoms at rest. Hybrids differ in how much exact exchange they mix in, and so in the gap. In the calculation of this polymorph's optics, HSE06 widens it by 6.035 − 4.627 = 1.408 eV. That would multiply nᵢ at 300 K by exp((3.529 − 1.408) eV/2kT), which is about 6.5×10¹⁷, and shows how uncertain nᵢ is.

| T (K) | N_c (per cm³) | N_v (per cm³) | E_g/2kT | nᵢ (per cm³) | Fermi level above the valence top (eV) |
| --- | --- | --- | --- | --- | --- |
| 300 | 8.55×10¹⁸ | 7.65×10²⁰ | 158.56 | 1.12×10⁻⁴⁹ | 4.157 |
| 600 | 2.48×10¹⁹ | 2.22×10²¹ | 79.28 | 8.72×10⁻¹⁵ | 4.215 |
| 900 | 4.67×10¹⁹ | 3.68×10²¹ | 52.85 | 0.00462 | 4.268 |

### The Hall effect

With one kind of carrier alone, a Hall measurement gives n/r in place of the carriers' density n. With one time between collisions, the factor r is 1 for a single parabolic band, and departs from it where bands are warped or where light and heavy carriers conduct together. The sums were taken on a mesh of 81×75×63. For each carrier, S is the sum of v²(−∂f/∂E) along an axis, in 1/mₑ, and A is that of the slopes times the band's curvature in the plane of two axes, in 1/mₑ². For a field along axis 3, r₃ = A₁₂/(S₁S₂), and likewise for the others. None is given where the carriers would have to move along an axis with a mass over 3, since they would hop. A time that changes with energy would raise r. The fit and these sums took 20 s on 16 CPUs (AMD EPYC).

For electrons, axes 1, 2 and 3 lie along (0.07, 0.98, −0.20), [2 −1 −1] and (−0.40, −0.16, −0.90).

| T (K) | Per cm³ | S₁ | S₂ | S₃ | A₂₃ | A₁₃ | A₁₂ | r₁ | r₂ | r₃ |
| --- | --- | --- | --- | --- | --- | --- | --- | --- | --- | --- |
| 300 | 10¹⁷ | 2.238 | 1.992 | 1.842 | 3.671 | 4.123 | 4.460 | 1.00 | 1.00 | 1.00 |
| 300 | 10¹⁹ | 2.224 | 1.980 | 1.830 | 3.625 | 4.071 | 4.406 | 1.00 | 1.00 | 1.00 |
| 300 | 10²⁰ | 2.137 | 1.891 | 1.742 | 3.296 | 3.725 | 4.042 | 1.00 | 1.00 | 1.00 |
| 600 | 10¹⁷ | 2.173 | 1.930 | 1.780 | 3.443 | 3.875 | 4.201 | 1.00 | 1.00 | 1.00 |
| 600 | 10¹⁹ | 2.164 | 1.922 | 1.772 | 3.411 | 3.841 | 4.166 | 1.00 | 1.00 | 1.00 |
| 600 | 10²⁰ | 2.092 | 1.853 | 1.702 | 3.161 | 3.568 | 3.883 | 1.00 | 1.00 | 1.00 |
| 900 | 10¹⁷ | 2.106 | 1.867 | 1.716 | 3.218 | 3.629 | 3.946 | 1.00 | 1.00 | 1.00 |
| 900 | 10¹⁹ | 2.098 | 1.860 | 1.709 | 3.194 | 3.602 | 3.919 | 1.00 | 1.00 | 1.00 |
| 900 | 10²⁰ | 2.036 | 1.802 | 1.650 | 2.991 | 3.378 | 3.687 | 1.01 | 1.01 | 1.00 |

### Limits

A mass's error bar is its largest change when a tenth of the k-points is left out of the fit. That covers the sampling alone, and not the functional or the model. No Boltzmann mobility is given for holes. The holes' conductivity mass is over 3 electron masses, so they would go only about an atomic spacing between collisions, and band transport doesn't describe them. No Boltzmann mobility is given for electrons. It would need the static permittivity and the elastic constants of this cell from DFT. Whether the crystal can be doped is a question for its defects.

## Thermoelectric transport in Zn3BP3O12 (S7)

The bands are VASP's, in r²SCAN, with a Hubbard U where the polymorph has one.

The values are those of state S7, which stands for the polymorph. The bands, and any rates of scattering, are those of the calculation of the carriers.

### From the bands alone

The Seebeck coefficient S is the mean entropy that a carrier takes with it, over its charge. It depends on how the time between collisions changes with energy, and not on its size, so with few carriers, all of one kind, the bands nearly settle it. Rigid bands are filled to each doping. Two simple models show how much it hangs on the scattering: one time for all carriers, and a rate in proportion to the density of states, as sound waves give. σ/τ is the conductivity for each second of that one time. A mean S is tr(σS)/tr σ, in which each direction counts by its conductivity, so off-diagonal terms can put it outside the three entries shown. The second model's rate can turn the sign of S, which is that model's doing and no prediction. Where heat excites about as many carriers as the doping gives, electrons and holes cancel in S, which then hangs on the gap and on the ratio of their times.

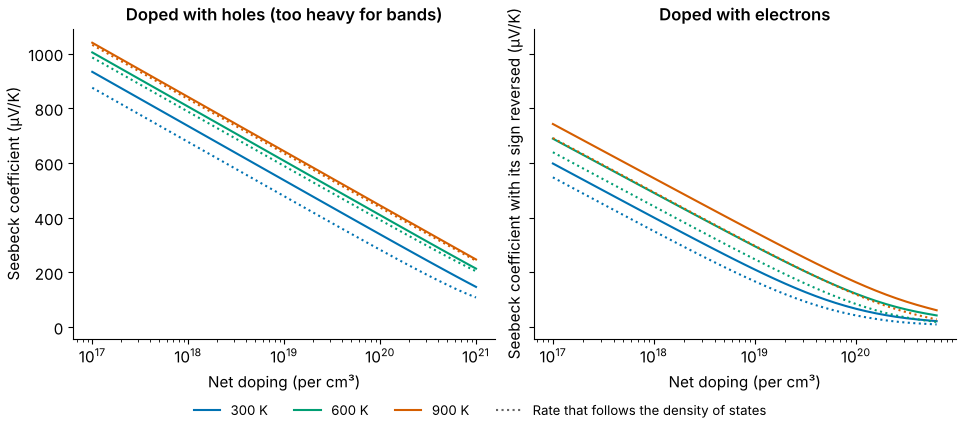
The Seebeck coefficient of Zn3BP3O12 (S7) from its bands alone, for grains side by side. Solid lines give every carrier the same time between collisions, and dotted ones a rate of scattering in proportion to the density of states. Where the carriers are too heavy for bands, the values are only formal.

With holes, which are too heavy for band transport, so that these are formal values, BoltzTraP2's sums give the following, with S in μV/K:

| T (K) | Net doping per cm³ | Fermi level into the band (eV) | S xx | S yy | S zz | Mean S | Mean S in the second model | σ/τ (S/(m s)) |
| --- | --- | --- | --- | --- | --- | --- | --- | --- |
| 300 | 10¹⁷ | −0.231 | +957 | +922 | +927 | +934 | +875 | 1.91×10¹⁴ |
| 300 | 3×10¹⁷ | −0.203 | +862 | +828 | +832 | +839 | +781 | 5.73×10¹⁴ |
| 300 | 10¹⁸ | −0.172 | +758 | +724 | +728 | +735 | +677 | 1.91×10¹⁵ |
| 300 | 3×10¹⁸ | −0.143 | +664 | +629 | +633 | +640 | +582 | 5.73×10¹⁵ |
| 300 | 10¹⁹ | −0.112 | +560 | +526 | +530 | +537 | +479 | 1.91×10¹⁶ |
| 300 | 3×10¹⁹ | −0.083 | +465 | +431 | +435 | +442 | +385 | 5.69×10¹⁶ |
| 300 | 10²⁰ | −0.052 | +362 | +328 | +332 | +339 | +283 | 1.86×10¹⁷ |
| 300 | 3×10²⁰ | −0.022 | +269 | +235 | +237 | +246 | +193 | 5.29×10¹⁷ |
| 300 | 10²¹ | +0.015 | +169 | +135 | +135 | +147 | +108 | 1.48×10¹⁸ |
| 600 | 10¹⁷ | −0.518 | +1027 | +1000 | +987 | +1005 | +986 | 1.11×10¹⁴ |
| 600 | 3×10¹⁷ | −0.461 | +932 | +906 | +893 | +910 | +891 | 3.32×10¹⁴ |
| 600 | 10¹⁸ | −0.398 | +828 | +802 | +789 | +806 | +788 | 1.11×10¹⁵ |
| 600 | 3×10¹⁸ | −0.342 | +734 | +707 | +694 | +711 | +693 | 3.32×10¹⁵ |
| 600 | 10¹⁹ | −0.279 | +630 | +604 | +591 | +608 | +589 | 1.11×10¹⁶ |
| 600 | 3×10¹⁹ | −0.222 | +535 | +509 | +496 | +513 | +495 | 3.31×10¹⁶ |
| 600 | 10²⁰ | −0.160 | +432 | +406 | +392 | +410 | +392 | 1.10×10¹⁷ |
| 600 | 3×10²⁰ | −0.101 | +338 | +312 | +298 | +315 | +300 | 3.22×10¹⁷ |
| 600 | 10²¹ | −0.033 | +236 | +212 | +195 | +214 | +204 | 9.97×10¹⁷ |
| 900 | 10¹⁷ | −0.815 | +1061 | +1040 | +1022 | +1040 | +1032 | 8.53×10¹³ |
| 900 | 3×10¹⁷ | −0.730 | +967 | +945 | +927 | +945 | +938 | 2.56×10¹⁴ |
| 900 | 10¹⁸ | −0.637 | +863 | +842 | +823 | +842 | +834 | 8.53×10¹⁴ |
| 900 | 3×10¹⁸ | −0.552 | +768 | +747 | +729 | +747 | +739 | 2.56×10¹⁵ |
| 900 | 10¹⁹ | −0.458 | +665 | +643 | +625 | +643 | +635 | 8.52×10¹⁵ |
| 900 | 3×10¹⁹ | −0.373 | +570 | +549 | +530 | +548 | +541 | 2.55×10¹⁶ |
| 900 | 10²⁰ | −0.279 | +466 | +445 | +426 | +445 | +437 | 8.48×10¹⁶ |
| 900 | 3×10²⁰ | −0.192 | +372 | +351 | +332 | +350 | +344 | 2.51×10¹⁷ |
| 900 | 10²¹ | −0.092 | +269 | +248 | +228 | +247 | +243 | 8.01×10¹⁷ |

With four different tenths of the k-points left out of the fit, the mean S at 300 K and 10¹⁹ holes per cm³ is +534.5, +536.8, +536.2 and +536.1.

With electrons, BoltzTraP2's sums give the following, with S in μV/K:

| T (K) | Net doping per cm³ | Fermi level into the band (eV) | S xx | S yy | S zz | Mean S | Mean S in the second model | σ/τ (S/(m s)) |
| --- | --- | --- | --- | --- | --- | --- | --- | --- |
| 300 | 10¹⁷ | −0.115 | −598 | −598 | −598 | −598 | −548 | 5.70×10¹⁵ |
| 300 | 3×10¹⁷ | −0.086 | −504 | −504 | −503 | −504 | −453 | 1.71×10¹⁶ |
| 300 | 10¹⁸ | −0.054 | −401 | −401 | −400 | −401 | −351 | 5.70×10¹⁶ |
| 300 | 3×10¹⁸ | −0.024 | −308 | −308 | −308 | −308 | −260 | 1.71×10¹⁷ |
| 300 | 10¹⁹ | +0.014 | −210 | −211 | −210 | −210 | −167 | 5.67×10¹⁷ |
| 300 | 3×10¹⁹ | +0.062 | −131 | −132 | −131 | −131 | −96 | 1.68×10¹⁸ |
| 300 | 10²⁰ | +0.153 | −67 | −67 | −67 | −67 | −43 | 5.42×10¹⁸ |
| 300 | 3×10²⁰ | +0.312 | −34 | −33 | −33 | −34 | −17 | 1.50×10¹⁹ |
| 600 | 10¹⁷ | −0.285 | −689 | −690 | −688 | −689 | −639 | 5.53×10¹⁵ |
| 600 | 3×10¹⁷ | −0.228 | −595 | −595 | −594 | −595 | −545 | 1.66×10¹⁶ |
| 600 | 10¹⁸ | −0.165 | −491 | −491 | −490 | −491 | −442 | 5.52×10¹⁶ |
| 600 | 3×10¹⁸ | −0.107 | −397 | −397 | −396 | −397 | −348 | 1.66×10¹⁷ |
| 600 | 10¹⁹ | −0.040 | −296 | −296 | −295 | −296 | −248 | 5.50×10¹⁷ |
| 600 | 3×10¹⁹ | +0.031 | −207 | −207 | −206 | −207 | −163 | 1.64×10¹⁸ |
| 600 | 10²⁰ | +0.139 | −123 | −122 | −121 | −122 | −84 | 5.30×10¹⁸ |
| 600 | 3×10²⁰ | +0.305 | −67 | −67 | −65 | −66 | −37 | 1.48×10¹⁹ |
| 900 | 10¹⁷ | −0.477 | −743 | −743 | −741 | −743 | −691 | 5.34×10¹⁵ |
| 900 | 3×10¹⁷ | −0.391 | −649 | −649 | −647 | −648 | −597 | 1.60×10¹⁶ |
| 900 | 10¹⁸ | −0.297 | −545 | −545 | −543 | −544 | −493 | 5.34×10¹⁶ |
| 900 | 3×10¹⁸ | −0.211 | −451 | −451 | −449 | −450 | −399 | 1.60×10¹⁷ |
| 900 | 10¹⁹ | −0.114 | −348 | −348 | −346 | −348 | −297 | 5.32×10¹⁷ |
| 900 | 3×10¹⁹ | −0.018 | −257 | −257 | −255 | −257 | −208 | 1.59×10¹⁸ |
| 900 | 10²⁰ | +0.113 | −165 | −165 | −162 | −164 | −119 | 5.16×10¹⁸ |
| 900 | 3×10²⁰ | +0.291 | −96 | −98 | −93 | −96 | −57 | 1.45×10¹⁹ |

With four different tenths of the k-points left out of the fit, the mean S at 300 K and 10¹⁹ electrons per cm³ is −210.3, −210.4, −210.4 and −210.4.

### Limits

The error bar on a Seebeck coefficient from the bands alone is its largest change when a tenth of the k-points is left out of the fit. That covers the sampling alone, and not the functional or the model. No power factor is given for holes. The holes' conductivity mass is over 3 electron masses, so they would go only about an atomic spacing between collisions, and band transport doesn't describe them. No power factor is given for electrons. It would need the static permittivity and the elastic constants of this cell from DFT. The holes are so heavy that they may hop, and the Seebeck coefficient of a band then doesn't apply. The bands are taken as rigid, and as they are at 0 K. Whether the crystal can be doped so far, or survives these temperatures, isn't decided here.
